# Simulated properties of Ca2GaBr3O10, polymorph S14

The nominal charges in Ca2GaBr3O10 are Ca +2, Ga +1, Br +5 and O -2. A structure search gave the polymorphs and their orderings their names. “The learned potential” is the interatomic potential of that search. Our DFT code, like VASP, is a plane-wave DFT code. These logs supplement a report on the compound, whose other calculations supply the inputs that aren't derived here.

S14, an ordered state, as relaxed in r²SCAN+rVV10 with no U, in fractional coordinates:
P1; a 8.373, b 11.040, c 15.353, α 94.2, β 101.4, γ 109.2
Ca 0.198 0.683 0.570
Ca 0.526 0.039 0.560
Ca 0.100 0.538 0.357
Ca 0.863 0.374 0.560
Ca 0.199 0.183 0.569
Ca 0.522 0.538 0.558
Ca 0.103 0.038 0.358
Ca 0.864 0.873 0.558
Ga 0.757 0.045 0.420
Ga 0.504 0.732 0.419
Ga 0.755 0.544 0.420
Ga 0.505 0.231 0.421
Br 0.733 0.512 0.264
Br 0.576 0.308 0.660
Br 0.238 0.958 0.653
Br 0.902 0.640 0.660
Br 0.380 0.677 0.263
Br 0.120 0.805 0.410
Br 0.741 0.017 0.264
Br 0.578 0.807 0.659
Br 0.235 0.457 0.652
Br 0.904 0.139 0.661
Br 0.384 0.169 0.265
Br 0.132 0.307 0.407
O 0.387 0.374 0.855
O 0.351 0.223 0.055
O 0.802 0.504 0.053
O 0.977 0.049 0.073
O 0.174 0.532 0.041
O 0.636 0.768 0.101
O 0.029 0.870 0.201
O 0.799 0.723 0.867
O 0.008 0.971 0.025
O 0.694 0.539 0.008
O 0.448 0.291 0.872
O 0.410 0.340 0.072
O 0.930 0.713 0.911
O 0.080 0.314 0.161
O 0.295 0.000 0.906
O 0.633 0.810 0.030
O 0.605 0.406 0.463
O 0.342 0.626 0.470
O 0.696 0.180 0.464
O 0.963 0.529 0.471
O 0.034 0.257 0.948
O 0.304 0.733 0.828
O 0.649 0.119 0.063
O 0.346 0.918 0.103
O 0.152 0.954 0.856
O 0.856 0.426 0.861
O 0.022 0.389 0.193
O 0.637 0.078 0.826
O 0.275 0.821 0.048
O 0.705 0.214 0.028
O 0.049 0.183 0.891
O 0.408 0.679 0.847
O 0.665 0.999 0.872
O 0.009 0.761 0.170
O 0.294 0.553 0.004
O 0.982 0.451 0.829
O 0.606 0.908 0.463
O 0.344 0.123 0.472
O 0.693 0.679 0.463
O 0.965 0.031 0.471
Ca has 2 or 3 O at 2.27–2.52 Å; Ga has 3 O at 1.83–1.89 Å; O–O contacts of 1.21 Å.
By those neighbours, the Ca polyhedra share corners and edges with one another and form sheets; the Ga polyhedra share corners with one another and form chains; no two Br share an anion. All the bonds between cations and anions together form isolated groups and sheets.

A calculation below may use another cell or other axes, or relax the structure again.

## Magnetism of Ca2GaBr3O10, polymorph S14

These runs are our DFT code's, and start from VASP's structure. Unless another functional is named they are based on r²SCAN, with a Hubbard U where the polymorph has one.

These runs look for the magnetic ground state. They fix a Hubbard U, try several fillings of the open shells, and go on to compare spin orders where there are any to compare.

Starting structure, polymorph S14, as r²SCAN+rVV10 relaxed it
atoms  volume (Å³ an atom)
64     20.292

The state that goes on, after relaxation of the cell and atoms in r²SCAN+D4, polymorph S14
state    atoms  volume (Å³ an atom)  space group  E (eV)       gap (eV)  moments (μB)
start 1  64     20.745               P1           -85965.8844  2.001     O |m| 0.00 to 0.60

The primitive cell to which the supercells and wavevectors below refer, and its spins, polymorph S14
a =   8.3984   0.0100   0.0103  (Å; length 8.398)
b =  -3.6353  10.4304  -0.3255  (Å; length 11.051)
c =  -3.0285  -2.7245  15.2303  (Å; length 15.766)
element  fractional position   moment (μB)
O        0.3883 0.4016 0.8561  +0.58
O        0.3470 0.2021 0.0502  +0.57
O        0.8063 0.4556 0.0594  +0.57
O        0.9914 0.0404 0.0907  +0.57
O        0.1890 0.5589 0.0565  +0.57
O        0.6228 0.7022 0.1084  +0.57
O        0.0260 0.8468 0.2032  +0.54
O        0.7482 0.6671 0.8557  +0.58
O        0.1310 0.3266 0.1709  +0.60
O        0.1657 0.9884 0.8666  +0.57
O        0.9910 0.2510 0.9708  +0.57
O        0.3155 0.7650 0.8111  +0.57
O        0.6313 0.0570 0.0560  +0.57
O        0.2844 0.8953 0.0869  +0.57
O        0.9188 0.4415 0.8551  +0.57
O        0.6394 0.1265 0.8201  +0.57

Collinear spin orders in r²SCAN, polymorph S14, with each oxygen molecule as one spin at its centre: the lowest 14 of 38, each against parallel spins in its own supercell (rows of the matrix on the primitive cell)
supercell    spins             above parallel (meV a primitive cell)  gap (eV)
100/010/001  uuuududddduudddd  -57.739                                2.08
100/010/001  uuuududdduuudddd  -46.390                                2.08
100/010/001  dudddduuduuduudd  -42.593                                2.07
100/010/001  ududuudduddudddu  -42.524                                2.10
100/010/001  uddddduuuudddddd  -41.737                                2.08
100/010/001  dddduduuudduuudu  -40.772                                2.08
100/010/001  dududduudduduuuu  -38.930                                2.08
100/010/001  uuuuddduddudduuu  -37.887                                2.08
100/010/001  dudduuuuuuuddduu  -37.427                                2.06
100/010/001  udduuduuduudduuu  -36.411                                2.07
100/010/001  dduduudududddddu  -36.022                                2.04
100/010/001  dduuddddduudduuu  -35.569                                2.08
100/010/001  dudddduduudddduu  -35.504                                2.08
100/010/001  duudduduuuuddduu  -35.187                                2.06

The order that is called the lowest from here on, polymorph S14
uuuududddduudddd in 100/010/001

Our DFT code, HSE06, polymorph S14, the lowest order, run in supercell 100/010/001
Crystal: 64 atoms, lattice volume = 1327.686 Å³
Magnetization: -4.0000 μB (226.0000 up, 230.0000 down)
Absolute magnetization: 32.9321 μB (∫|ρ↑−ρ↓|, with the PAW one-centre terms)
E sigma→0 (E₀):  -85751.783141 eV

Our DFT code, HSE06, polymorph S14, a rival (uuuududdduuudddd in 100/010/001), run in supercell 100/010/001
Crystal: 64 atoms, lattice volume = 1327.686 Å³
Magnetization: 0.0000 μB (228.0000 up, 228.0000 down)
Absolute magnetization: 32.9488 μB (∫|ρ↑−ρ↓|, with the PAW one-centre terms)
E sigma→0 (E₀):  -85751.775654 eV

That rival above the lowest order, polymorph S14. It is the closest among the orders that fit one supercell with the lowest, kept their moments before the hybrid and differ from it in the fitted pairs' alignments. The hybrid's difference is rounded to a hundredth of a meV
functional  meV a primitive cell
r²SCAN      11.349
HSE06       7.490

Classical Monte Carlo on the fitted couplings, without anisotropy, polymorph S14. Those that aren't determined keep the damped fit's own values. The order parameter m is the root of the spins' share in their strongest wavevector, and the other columns are the largest cell's. χ is from the net moment's mean square with nothing subtracted, so in a cell with a net moment it grows with the cell
T (K)  m, 512 spins  m, 1536 spins  m, 3072 spins  C (k_B a spin)  χ (μB/T a spin)  net moment / saturation  wavevector
0.519  0.855         0.558          0.671          1.11            0.0133           0.003                    0.375 0.833 0
0.689  0.705         0.519          0.616          1.00            0.014            0.003                    0.375 0.833 0.75
0.915  0.732         0.515          0.628          1.18            0.0148           0.004                    0.375 0.833 0.5
1.21   0.729         0.529          0.540          1.03            0.0148           0.004                    0.375 0.833 0.5
1.61   0.642         0.539          0.439          1.07            0.0132           0.004                    0.375 0.833 0.75
2      0.508         0.489          0.496          1.33            0.0137           0.005                    0.375 0.833 0.25
2.64   0.485         0.360          0.300          1.04            0.0128           0.006                    0.375 0.667 0.5
3.51   0.421         0.315          0.244          1.20            0.0129           0.007                    0.5 0.5 0.25
4.66   0.352         0.239          0.183          1.23            0.0149           0.008                    0.5 0.5 0.25
5.76   0.319         0.203          0.151          1.00            0.0138           0.009                    0.375 0.667 0.25

Peaks in that Monte Carlo, polymorph S14
spins  peak of m's variance (K)  maximum of smoothed C (K)  its height (k_B a spin)
512    0.8                       1.73                       1.28
1536   1.43                      4.34                       1.22
3072   1.05                      3.77                       1.20
peak of m's variance for 8 sets of couplings drawn from the fit's errors, each cooled through half as many temperatures, 512 spins (K): 0.67, 3.33, 1.6, 1.29, 2.06, 2.4, 0.74, 0.78
their standard deviation (K): 0.94
m at the lowest temperature (0.519 K), from the smallest cell to the largest: 0.855, 0.558, 0.671
the largest cell's strongest wavevector at the 10 temperatures below the peak: 0.375 0.833 0.75 at 5; 0.375 0.833 0.5 at 4; 0.375 0.833 0 at 1
its highest m there: 0.717
m stays large well above the peak of its variance, so that peak may lie below the temperature at which the order is lost

The lowest order after its own relaxation in r²SCAN+D4, polymorph S14
state         atoms  volume (Å³ an atom)  space group  E (eV)       gap (eV)  moments (μB)
lowest order  64     20.353               P1           -85966.0879  2.059     O |m| 0.00 to 0.59



Our DFT code, the lowest of the runs with spin–orbit coupling, polymorph S14. Fully relativistic potentials give this energy a zero of its own
Magnetization: |M| = 3.9995 μB,  M = (-0.0001, -3.9995, -0.0003) μB
E sigma→0 (E₀):  -85905.665768 eV

Our DFT code, high-frequency dielectric response in HSE06, polymorph S14
The run left the spins that it started with, so it sets no share of exact exchange, and the final method is HSE06+D4.

On the structure relaxed in HSE06+D4, polymorph S14 (64 atoms, P1, 21.228 Å³ an atom). The gaps are between the points of a coarse k-mesh, and so are upper limits
method and order          E (eV)        gap (eV)  net moment (μB)  moments (μB)
HSE06+D4, lowest order    -85759.51388  3.528     4.0              O |m| 0.00 to 0.58
HSE06+D4, parallel spins  -85759.46888  3.511     20.0             O |m| 0.00 to 0.58
runs in which some moments turned over or changed size, to under a third, and which so ended in another state than they started in: that relaxation; the first row; the second row
runs in which an O₂ molecule lost its spin, a fault of convergence that leaves the energy too high and can make the gap far too small: that relaxation

The lowest order's own cell after that relaxation, and its moments over 0.3 μB, polymorph S14. Some moments turned over or were lost in that relaxation, so this is no longer the lowest order
a =   8.3831   0.0037   0.1287  (Å; length 8.384)
b =  -3.6416  10.4011  -0.3857  (Å; length 11.027)
c =  -2.8112  -2.7134  15.6216  (Å; length 16.103)
element  fractional position   moment (μB)
O        0.3161 0.2996 0.8078  +0.55
O        0.3136 0.1848 0.0455  +0.55
O        0.8664 0.5022 0.0593  +0.55
O        0.9437 0.0063 0.0766  +0.55
O        0.2715 0.5200 0.0492  -0.55
O        0.6520 0.7121 0.1206  +0.56
O        0.0636 0.8643 0.2091  -0.53
O        0.6479 0.6069 0.8295  -0.55
O        0.8931 0.9770 0.0007  +0.56
O        0.7460 0.4484 0.0004  +0.56
O        0.4085 0.2857 0.8670  +0.56
O        0.4113 0.2934 0.0769  +0.56
O        0.7600 0.7090 0.8630  -0.56
O        0.1170 0.2995 0.1763  -0.58
O        0.1359 0.9838 0.8619  -0.55
O        0.6657 0.7189 0.0487  +0.55
O        0.9682 0.2633 0.9761  +0.55
O        0.3109 0.7792 0.8170  +0.55
O        0.5991 0.0806 0.0753  -0.56
O        0.3068 0.8142 0.0481  -0.56
O        0.0076 0.9765 0.8141  -0.56
O        0.9908 0.5367 0.8687  -0.55
O        0.0596 0.3767 0.2056  -0.53
O        0.1783 0.8296 0.0165  -0.56
O        0.6998 0.1895 0.1025  -0.55
O        0.0159 0.2467 0.9112  +0.56
O        0.4039 0.7535 0.8701  +0.56
O        0.0589 0.7560 0.1854  -0.57
O        0.3157 0.5119 0.9827  -0.56
O        0.0110 0.4659 0.8119  -0.56

Our DFT code, HSE06+D4, polymorph S14: the lowest order once more, with slower mixing and whole bands filled, since none of the final hybrid runs ended in it. It is on the structure that r²SCAN+D4 relaxed, at 500 eV and on a 2×1×1 k-mesh
Crystal: 64 atoms, lattice volume = 1302.574 Å³
Magnetization: -4.0000 μB (226.0000 up, 230.0000 down)
Absolute magnetization: 32.7556 μB (∫|ρ↑−ρ↓|, with the PAW one-centre terms)
E sigma→0 (E₀):  -85759.261621 eV
gap on that mesh (eV): 3.347
element  moment in r²SCAN (μB)  in HSE06 (μB)
O        +0.56                  +0.56
O        +0.56                  +0.56
O        +0.56                  +0.56
O        +0.56                  +0.56
O        -0.56                  -0.56
O        +0.57                  +0.57
O        -0.54                  -0.53
O        -0.57                  -0.56
O        +0.58                  +0.57
O        +0.57                  +0.57
O        +0.57                  +0.57
O        +0.56                  +0.56
O        -0.57                  -0.57
O        -0.59                  -0.59
O        -0.57                  -0.57
O        +0.56                  +0.56
O        +0.55                  +0.55
O        +0.56                  +0.56
O        -0.57                  -0.57
O        -0.57                  -0.57
O        -0.56                  -0.56
O        -0.56                  -0.56
O        -0.54                  -0.53
O        -0.57                  -0.57
O        -0.57                  -0.57
O        -0.56                  -0.56
O        +0.57                  +0.57
O        +0.57                  +0.57
O        -0.57                  -0.56
O        -0.59                  -0.59
O        -0.56                  -0.56
O        -0.57                  -0.57

### Limits

An order is the lowest only among the collinear ones that were tried, and on the one state of the open shells that they started from. Any temperature is for classical spins with fitted couplings. For an open f shell that isn't half filled, those leave out the shell's large anisotropy, and the temperature is no prediction.

## Charges and bonding of Ca2GaBr3O10 in polymorph S14

It is one ordered structure, in space group P1.

Bader's analysis divides space at the surfaces across which the electron density has no gradient, so that each nucleus has a basin. The basins were found in the density of all electrons, rebuilt from the projector-augmented waves, with the weights of Yu and Trinkle in critic2. The smooth valence density was then added up in them, since a grid can't resolve the cusps at the nuclei.

The cell has 64 atoms, and these vectors in Å, which fix the axes x, y and z and all fractional coordinates: a₁ = (8.3728, 0.0000, 0.0004); a₂ = (-3.6366, 10.4241, -0.0006); a₃ = (-3.0341, -2.2610, 14.8797). The density is that of r²SCAN+rVV10 in VASP at 600 eV, on a 2×2×1 mesh of k-points, and is tabulated on a grid of 144×192×256 points. No Hubbard U is added. The spins are in the lowest collinear order that was found for a cell of 64 atoms, with opposed sublattices.

```
       N       E                     dE             d eps       ncg     rms          rms(c)
DAV:   1     0.657506074992E+04    0.65751E+04   -0.22029E+05  4616   0.177E+03
DAV:   2     0.490567028287E+03   -0.60845E+04   -0.59151E+04  6256   0.698E+02
DAV:   3    -0.667917365074E+03   -0.11585E+04   -0.11174E+04  7672   0.325E+02
DAV:   4    -0.769939444478E+03   -0.10202E+03   -0.94694E+02  7880   0.118E+02
DAV:   5    -0.780850859393E+03   -0.10911E+02   -0.10079E+02  8384   0.270E+01
DAV:   6    -0.782372779683E+03   -0.15219E+01   -0.14310E+01  8056   0.811E+00    0.449E+01
DAV:   7    -0.611594924216E+03    0.17078E+03   -0.43185E+01  7312   0.346E+01    0.325E+01
DAV:   8    -0.601047172711E+03    0.10548E+02   -0.93185E+01  8240   0.347E+01    0.264E+01
DAV:   9    -0.602619329501E+03   -0.15722E+01   -0.12361E+01  7144   0.116E+01    0.238E+01
DAV:  10    -0.602123093646E+03    0.49624E+00   -0.12392E+01  8000   0.151E+01    0.148E+01
DAV:  11    -0.601689976415E+03    0.43312E+00   -0.71415E+00  6808   0.777E+00    0.840E+00
DAV:  12    -0.601311243001E+03    0.37873E+00   -0.10295E+00  8408   0.384E+00    0.631E+00
DAV:  13    -0.600963244295E+03    0.34800E+00   -0.10889E+00  8536   0.343E+00    0.340E+00
DAV:  14    -0.600894447752E+03    0.68797E-01   -0.15072E-01  7496   0.130E+00    0.248E+00
DAV:  15    -0.600705361146E+03    0.18909E+00   -0.33165E-01  7888   0.335E+00    0.965E-01
DAV:  16    -0.600711731940E+03   -0.63708E-02   -0.20825E-01  7408   0.122E+00    0.107E+00
DAV:  17    -0.600656306141E+03    0.55426E-01   -0.52219E-02  7488   0.930E-01    0.770E-01
DAV:  18    -0.600624185284E+03    0.32121E-01   -0.51841E-02  7280   0.112E+00    0.111E+00
DAV:  19    -0.600623343684E+03    0.84160E-03   -0.28800E-02  7392   0.514E-01    0.963E-01
DAV:  20    -0.600609686341E+03    0.13657E-01   -0.26683E-02  7840   0.654E-01    0.509E-01
DAV:  21    -0.600609335654E+03    0.35069E-03   -0.84973E-03  7232   0.265E-01    0.363E-01
DAV:  22    -0.600608971586E+03    0.36407E-03   -0.21784E-03  7720   0.177E-01    0.245E-01
DAV:  23    -0.600608678275E+03    0.29331E-03   -0.22372E-03  7632   0.164E-01    0.115E-01
DAV:  24    -0.600608704237E+03   -0.25962E-04   -0.19547E-04  6504   0.628E-02    0.779E-02
DAV:  25    -0.600608651704E+03    0.52532E-04   -0.87517E-05  5008   0.497E-02    0.551E-02
DAV:  26    -0.600608638845E+03    0.12859E-04   -0.26212E-04  5976   0.573E-02    0.442E-02
DAV:  27    -0.600608618356E+03    0.20489E-04   -0.23354E-05  3672   0.244E-02    0.304E-02
DAV:  28    -0.600608592791E+03    0.25565E-04   -0.12081E-05  3456   0.206E-02    0.171E-02
DAV:  29    -0.600608585278E+03    0.75129E-05   -0.12830E-05  3456   0.183E-02
   1 F= -.60060859E+03 E0= -.60060859E+03  d E =-.156079E-20  mag=    -4.0000
```

This is critic2's table, with the atoms in order of atomic number. Volumes are in bohr³, each of 0.14818 Å³. The last column has the valence electrons in each basin, and the columns cp, ncp and mult, which label the sites, aren't used. Nor are Pop and Lap, the sums of the whole density and its Laplacian, which the cusps spoil.

```
* Integrated atomic properties
# Integrable properties 1 to 4
# Id   cp   ncp   Name  Z   mult     Volume            Pop             Lap          electrons
  1    1    1      O    8   --   1.27527485E+02  8.01983692E+00 -2.61080598E-01  6.00505988E+00
  2    2    2      O    8   --   1.06348823E+02  7.99762579E+00 -1.76902585E-01  6.00657766E+00
  3    3    3      O    8   --   1.15380217E+02  7.98458651E+00  2.14202140E-01  6.00839404E+00
  4    4    4      O    8   --   1.10359021E+02  7.98663649E+00  1.96679737E-01  6.00999050E+00
  5    5    5      O    8   --   1.16260790E+02  8.00937014E+00 -1.43476530E-01  6.01056813E+00
  6    6    6      O    8   --   1.14331540E+02  8.00207363E+00 -1.27438900E-01  6.00981324E+00
  7    7    7      O    8   --   1.05621707E+02  8.08393462E+00 -1.27270532E-01  6.07548278E+00
  8    8    8      O    8   --   1.32675058E+02  8.03934285E+00  1.96383699E-01  5.99756482E+00
  9    9    9      O    8   --   1.10259583E+02  7.97600782E+00  1.49360844E-01  5.99429874E+00
  10   10   10     O    8   --   1.14458025E+02  7.99679313E+00 -1.12404638E-01  5.99448659E+00
  11   11   11     O    8   --   1.21895590E+02  8.00349426E+00 -1.38330757E+00  6.00584975E+00
  12   12   12     O    8   --   1.16938413E+02  7.99353966E+00 -6.26972779E-02  6.00413776E+00
  13   13   13     O    8   --   1.16017826E+02  8.02514529E+00  7.86321969E-01  6.00927094E+00
  14   14   14     O    8   --   1.17123431E+02  7.93223345E+00 -8.03602778E-02  5.95098086E+00
  15   15   15     O    8   --   1.14325397E+02  8.01000447E+00 -3.54008670E-01  6.00727339E+00
  16   16   16     O    8   --   1.16948278E+02  7.99001015E+00 -7.57838836E-03  5.99973652E+00
  17   17   17     O    8   --   1.04679101E+02  9.35692485E+00  2.47698558E+00  7.35653368E+00
  18   18   18     O    8   --   9.88044466E+01  9.37899812E+00 -5.07343019E-01  7.38482343E+00
  19   19   19     O    8   --   1.06001377E+02  9.35076383E+00 -2.14713779E-01  7.35904217E+00
  20   20   20     O    8   --   9.97786381E+01  9.36174703E+00 -1.35835185E-01  7.38481469E+00
  21   21   21     O    8   --   1.07229482E+02  7.99246482E+00  4.42221774E-02  6.01100069E+00
  22   22   22     O    8   --   1.23185307E+02  8.06565636E+00 -6.09936161E-02  6.02090691E+00
  23   23   23     O    8   --   1.18077365E+02  8.00265971E+00 -7.78212191E-02  6.00137011E+00
  24   24   24     O    8   --   1.12673225E+02  7.99157191E+00  1.23587760E-01  6.00557884E+00
  25   25   25     O    8   --   1.20941181E+02  8.01098371E+00  1.98525611E+00  5.99997669E+00
  26   26   26     O    8   --   1.18727141E+02  7.98267049E+00 -4.29299672E-02  6.00061691E+00
  27   27   27     O    8   --   1.14206050E+02  8.05093081E+00  8.45372098E-02  6.07330579E+00
  28   28   28     O    8   --   1.19731017E+02  7.99839523E+00  6.33908448E-01  6.01067830E+00
  29   29   29     O    8   --   1.13058183E+02  7.97867834E+00  1.29879392E-01  6.00397807E+00
  30   30   30     O    8   --   1.17291003E+02  8.00693400E+00  2.59154452E-01  6.00373777E+00
  31   31   31     O    8   --   1.13018889E+02  8.10895903E+00 -5.92459045E-03  5.99734859E+00
  32   32   32     O    8   --   1.18618824E+02  7.98384510E+00  9.98829968E-02  5.99448076E+00
  33   33   33     O    8   --   1.23990383E+02  7.99890589E+00 -7.46803698E-02  6.00357560E+00
  34   34   34     O    8   --   1.15265105E+02  7.94798965E+00 -3.51278357E-01  5.95926768E+00
  35   35   35     O    8   --   1.15764927E+02  8.02866589E+00  1.34072425E-01  5.99216807E+00
  36   36   36     O    8   --   1.20139254E+02  8.00220273E+00  3.71912308E-01  6.01622066E+00
  37   37   37     O    8   --   1.06051306E+02  9.34526443E+00  7.14264420E-01  7.35659604E+00
  38   38   38     O    8   --   9.89052648E+01  9.37236765E+00  4.85982004E-01  7.38458386E+00
  39   39   39     O    8   --   1.05626719E+02  9.34121968E+00  1.50664581E-02  7.35925411E+00
  40   40   40     O    8   --   9.91814063E+01  9.39849486E+00 -1.92764955E-01  7.38633009E+00
  41   41   41     Ca   20  --   8.92214997E+01  1.82235987E+01  2.23758842E-01  8.43661302E+00
  42   42   42     Ca   20  --   9.03565580E+01  1.79529539E+01 -1.03805358E-01  8.41352006E+00
  43   43   43     Ca   20  --   8.95343464E+01  1.79847456E+01  1.15249809E+00  8.43142899E+00
  44   44   44     Ca   20  --   8.99963286E+01  1.84185710E+01  1.52655539E-01  8.41220588E+00
  45   45   45     Ca   20  --   8.98805949E+01  1.81424739E+01  3.82055277E-01  8.43671692E+00
  46   46   46     Ca   20  --   9.03976751E+01  1.82042964E+01 -4.31142436E-01  8.41405742E+00
  47   47   47     Ca   20  --   8.94592793E+01  1.80423695E+01 -7.30671276E-01  8.43199314E+00
  48   48   48     Ca   20  --   9.02364170E+01  1.80750063E+01  5.02863481E-02  8.41106898E+00
  49   49   49     Ga   31  --   6.80252844E+01  2.83182729E+01  4.06246738E-01  1.12379118E+01
  50   50   50     Ga   31  --   6.71340694E+01  2.79617943E+01  4.10987751E-01  1.12326829E+01
  51   51   51     Ga   31  --   6.76641566E+01  2.79388120E+01  9.70894174E-02  1.12389001E+01
  52   52   52     Ga   31  --   6.65363425E+01  2.81237048E+01  1.47709316E-01  1.12334564E+01
  53   53   53     Br   35  --   2.94406690E+02  3.41324072E+01  2.38390314E-01  7.57215811E+00
  54   54   54     Br   35  --   2.62705786E+02  4.16453172E+01 -1.41501574E+00  7.77618354E+00
  55   55   55     Br   35  --   2.60777192E+02  3.80831317E+01 -1.99675772E+00  7.77807986E+00
  56   56   56     Br   35  --   2.62110627E+02  4.17942475E+01 -1.08195411E+00  7.77563480E+00
  57   57   57     Br   35  --   2.91500489E+02  3.45080882E+01  2.16518277E-01  7.57690395E+00
  58   58   58     Br   35  --   2.43660198E+02  3.48331649E+01  9.91762565E-01  7.77769982E+00
  59   59   59     Br   35  --   2.83310451E+02  3.44389236E+01 -3.06659249E-01  7.56948109E+00
  60   60   60     Br   35  --   2.65183291E+02  3.61393073E+01 -5.01142883E-01  7.77806189E+00
  61   61   61     Br   35  --   2.58512021E+02  4.01202021E+01  2.74396002E-01  7.77685342E+00
  62   62   62     Br   35  --   2.72899642E+02  3.51585306E+01 -5.50024117E-01  7.77787344E+00
  63   63   63     Br   35  --   2.83121719E+02  3.42827126E+01 -1.85831186E-01  7.57333960E+00
  64   64   64     Br   35  --   2.49878048E+02  3.76629731E+01 -2.04219951E+00  7.78149799E+00
------------------------------------------------------------------------------------------------
  Sum                            8.76392548E+03  1.03129353E+03 -2.19699814E-11  4.55999998E+02
```

critic2 took 26.9 s, reading the grids included, with 16 threads (AMD EPYC).

The basins hold 456.000 of the cell's 456 valence electrons, and fill 1298.68 of its 1298.68 Å³. An atom's charge is the valence count that the calculation gives it, less the electrons N in its basin. Its radius is that of a sphere of the basin's volume.

The moments are sums of VASP's spin density in soft-edged spheres round the atoms, as large as can be without overlapping (radii O 0.55 Å). They miss the spin between the spheres, so they can lie below VASP's projected moments.

| Site | Atoms | Fractional position | Valence | N | Charge (e) | Volume (Å³) | Radius (Å) | Moment in a sphere (μB) |
| --- | --- | --- | --- | --- | --- | --- | --- | --- |
| Ca1 | 1 | 0.198 0.683 0.570 | 10 | 8.437 | +1.563 | 13.22 | 1.47 | 0.00 |
| Ca2 | 1 | 0.526 0.039 0.560 | 10 | 8.414 | +1.586 | 13.39 | 1.47 | 0.00 |
| Ca3 | 1 | 0.100 0.538 0.357 | 10 | 8.431 | +1.569 | 13.27 | 1.47 | 0.00 |
| Ca4 | 1 | 0.863 0.374 0.560 | 10 | 8.412 | +1.588 | 13.34 | 1.47 | 0.00 |
| Ca5 | 1 | 0.199 0.183 0.569 | 10 | 8.437 | +1.563 | 13.32 | 1.47 | 0.00 |
| Ca6 | 1 | 0.522 0.538 0.558 | 10 | 8.414 | +1.586 | 13.40 | 1.47 | 0.00 |
| Ca7 | 1 | 0.103 0.038 0.358 | 10 | 8.432 | +1.568 | 13.26 | 1.47 | 0.00 |
| Ca8 | 1 | 0.864 0.873 0.558 | 10 | 8.411 | +1.589 | 13.37 | 1.47 | 0.00 |
| Ga1 | 1 | 0.757 0.045 0.420 | 13 | 11.238 | +1.762 | 10.08 | 1.34 | 0.00 |
| Ga2 | 1 | 0.504 0.732 0.419 | 13 | 11.233 | +1.767 | 9.95 | 1.33 | 0.00 |
| Ga3 | 1 | 0.755 0.544 0.420 | 13 | 11.239 | +1.761 | 10.03 | 1.34 | 0.00 |
| Ga4 | 1 | 0.505 0.231 0.421 | 13 | 11.233 | +1.767 | 9.86 | 1.33 | 0.00 |
| Br1 | 1 | 0.734 0.512 0.264 | 7 | 7.572 | -0.572 | 43.63 | 2.18 | 0.00 |
| Br2 | 1 | 0.576 0.308 0.660 | 7 | 7.776 | -0.776 | 38.93 | 2.10 | 0.00 |
| Br3 | 1 | 0.238 0.958 0.653 | 7 | 7.778 | -0.778 | 38.64 | 2.10 | 0.00 |
| Br4 | 1 | 0.902 0.640 0.660 | 7 | 7.776 | -0.776 | 38.84 | 2.10 | 0.00 |
| Br5 | 1 | 0.380 0.677 0.263 | 7 | 7.577 | -0.577 | 43.20 | 2.18 | -0.01 |
| Br6 | 1 | 0.120 0.805 0.410 | 7 | 7.778 | -0.778 | 36.11 | 2.05 | 0.00 |
| Br7 | 1 | 0.741 0.017 0.264 | 7 | 7.569 | -0.569 | 41.98 | 2.16 | 0.00 |
| Br8 | 1 | 0.578 0.807 0.659 | 7 | 7.778 | -0.778 | 39.30 | 2.11 | 0.00 |
| Br9 | 1 | 0.235 0.457 0.652 | 7 | 7.777 | -0.777 | 38.31 | 2.09 | 0.00 |
| Br10 | 1 | 0.904 0.139 0.661 | 7 | 7.778 | -0.778 | 40.44 | 2.13 | 0.00 |
| Br11 | 1 | 0.384 0.169 0.265 | 7 | 7.573 | -0.573 | 41.95 | 2.16 | -0.01 |
| Br12 | 1 | 0.132 0.307 0.407 | 7 | 7.782 | -0.782 | 37.03 | 2.07 | 0.00 |
| O1 | 1 | 0.387 0.374 0.855 | 6 | 6.005 | -0.005 | 18.90 | 1.65 | +0.58 |
| O2 | 1 | 0.351 0.223 0.055 | 6 | 6.007 | -0.007 | 15.76 | 1.56 | +0.58 |
| O3 | 1 | 0.802 0.504 0.053 | 6 | 6.008 | -0.008 | 17.10 | 1.60 | +0.58 |
| O4 | 1 | 0.977 0.049 0.073 | 6 | 6.010 | -0.010 | 16.35 | 1.57 | +0.57 |
| O5 | 1 | 0.174 0.532 0.041 | 6 | 6.011 | -0.011 | 17.23 | 1.60 | -0.57 |
| O6 | 1 | 0.636 0.768 0.101 | 6 | 6.010 | -0.010 | 16.94 | 1.59 | +0.58 |
| O7 | 1 | 0.029 0.870 0.201 | 6 | 6.075 | -0.075 | 15.65 | 1.55 | -0.55 |
| O8 | 1 | 0.799 0.723 0.867 | 6 | 5.998 | +0.002 | 19.66 | 1.67 | -0.58 |
| O9 | 1 | 0.008 0.971 0.025 | 6 | 5.994 | +0.006 | 16.34 | 1.57 | +0.58 |
| O10 | 1 | 0.694 0.539 0.008 | 6 | 5.995 | +0.005 | 16.96 | 1.59 | +0.58 |
| O11 | 1 | 0.448 0.291 0.872 | 6 | 6.006 | -0.006 | 18.06 | 1.63 | +0.58 |
| O12 | 1 | 0.410 0.340 0.072 | 6 | 6.004 | -0.004 | 17.33 | 1.61 | +0.58 |
| O13 | 1 | 0.930 0.713 0.911 | 6 | 6.009 | -0.009 | 17.19 | 1.60 | -0.58 |
| O14 | 1 | 0.080 0.314 0.161 | 6 | 5.951 | +0.049 | 17.36 | 1.61 | -0.61 |
| O15 | 1 | 0.295 0.000 0.906 | 6 | 6.007 | -0.007 | 16.94 | 1.59 | -0.57 |
| O16 | 1 | 0.633 0.810 0.030 | 6 | 6.000 | 0.000 | 17.33 | 1.61 | +0.58 |
| O17 | 1 | 0.605 0.406 0.463 | 6 | 7.356 | -1.356 | 15.51 | 1.55 | 0.00 |
| O18 | 1 | 0.342 0.626 0.470 | 6 | 7.385 | -1.385 | 14.64 | 1.52 | 0.00 |
| O19 | 1 | 0.696 0.180 0.464 | 6 | 7.359 | -1.359 | 15.71 | 1.55 | 0.00 |
| O20 | 1 | 0.963 0.529 0.471 | 6 | 7.385 | -1.385 | 14.79 | 1.52 | 0.00 |
| O21 | 1 | 0.034 0.257 0.948 | 6 | 6.011 | -0.011 | 15.89 | 1.56 | +0.57 |
| O22 | 1 | 0.304 0.733 0.828 | 6 | 6.021 | -0.021 | 18.25 | 1.63 | +0.57 |
| O23 | 1 | 0.649 0.119 0.063 | 6 | 6.001 | -0.001 | 17.50 | 1.61 | -0.58 |
| O24 | 1 | 0.346 0.918 0.103 | 6 | 6.006 | -0.006 | 16.70 | 1.59 | -0.58 |
| O25 | 1 | 0.152 0.954 0.856 | 6 | 6.000 | 0.000 | 17.92 | 1.62 | -0.58 |
| O26 | 1 | 0.856 0.426 0.861 | 6 | 6.001 | -0.001 | 17.59 | 1.61 | -0.58 |
| O27 | 1 | 0.022 0.389 0.193 | 6 | 6.073 | -0.073 | 16.92 | 1.59 | -0.55 |
| O28 | 1 | 0.637 0.078 0.826 | 6 | 6.011 | -0.011 | 17.74 | 1.62 | -0.58 |
| O29 | 1 | 0.275 0.821 0.048 | 6 | 6.004 | -0.004 | 16.75 | 1.59 | -0.58 |
| O30 | 1 | 0.705 0.214 0.028 | 6 | 6.004 | -0.004 | 17.38 | 1.61 | -0.58 |
| O31 | 1 | 0.049 0.183 0.891 | 6 | 5.997 | +0.003 | 16.75 | 1.59 | +0.58 |
| O32 | 1 | 0.408 0.679 0.847 | 6 | 5.995 | +0.005 | 17.58 | 1.61 | +0.59 |
| O33 | 1 | 0.665 0.999 0.872 | 6 | 6.004 | -0.004 | 18.37 | 1.64 | -0.58 |
| O34 | 1 | 0.009 0.761 0.170 | 6 | 5.959 | +0.041 | 17.08 | 1.60 | -0.60 |
| O35 | 1 | 0.294 0.553 0.004 | 6 | 5.992 | +0.008 | 17.15 | 1.60 | -0.58 |
| O36 | 1 | 0.982 0.451 0.829 | 6 | 6.016 | -0.016 | 17.80 | 1.62 | -0.57 |
| O37 | 1 | 0.606 0.908 0.463 | 6 | 7.357 | -1.357 | 15.72 | 1.55 | 0.00 |
| O38 | 1 | 0.344 0.123 0.471 | 6 | 7.385 | -1.385 | 14.66 | 1.52 | 0.00 |
| O39 | 1 | 0.693 0.679 0.463 | 6 | 7.359 | -1.359 | 15.65 | 1.55 | 0.00 |
| O40 | 1 | 0.965 0.031 0.471 | 6 | 7.386 | -1.386 | 14.70 | 1.52 | 0.00 |

For an error bar the charges were found again in r²SCAN with lighter settings: 500 eV, a 2×1×1 mesh, a grid of 120×160×216 points and no rVV10.

```
* Integrated atomic properties
# Integrable properties 1 to 4
# Id   cp   ncp   Name  Z   mult     Volume            Pop             Lap          electrons
  1    1    1      O    8   --   1.27335838E+02  7.97286325E+00 -7.85798211E-02  6.00411441E+00
  2    2    2      O    8   --   1.06289213E+02  8.01120328E+00  2.68838877E+00  6.00601183E+00
  3    3    3      O    8   --   1.15379136E+02  7.96767065E+00 -4.96581807E+00  6.00866778E+00
  4    4    4      O    8   --   1.10695188E+02  7.98853046E+00 -5.38450314E-01  6.01059752E+00
  5    5    5      O    8   --   1.16320594E+02  8.08424716E+00  6.66526594E-01  6.01186866E+00
  6    6    6      O    8   --   1.14115198E+02  8.00397551E+00 -9.95586741E-01  6.00919118E+00
  7    7    7      O    8   --   1.05661221E+02  8.04675118E+00  7.93546729E-01  6.07495343E+00
  8    8    8      O    8   --   1.32701539E+02  7.98788487E+00  4.52367689E-02  5.99773661E+00
  9    9    9      O    8   --   1.10366456E+02  7.95837030E+00 -3.70741750E-02  5.99400126E+00
  10   10   10     O    8   --   1.14693359E+02  7.98332681E+00 -6.06285484E-01  5.99502570E+00
  11   11   11     O    8   --   1.21978110E+02  7.97565192E+00 -1.10414614E-01  6.00654045E+00
  12   12   12     O    8   --   1.17120788E+02  7.97344348E+00  1.28935316E-01  6.00509622E+00
  13   13   13     O    8   --   1.16308788E+02  8.00203681E+00 -3.44220232E-01  6.00959519E+00
  14   14   14     O    8   --   1.16986085E+02  7.94098765E+00 -5.43379894E-02  5.95145058E+00
  15   15   15     O    8   --   1.14262410E+02  7.99576511E+00  1.35670801E-01  6.00692390E+00
  16   16   16     O    8   --   1.16966460E+02  7.96848966E+00  2.82655916E-01  5.99977746E+00
  17   17   17     O    8   --   1.04475767E+02  9.36423660E+00 -1.77287241E+00  7.35380219E+00
  18   18   18     O    8   --   9.86553059E+01  9.38441013E+00  4.61198311E-02  7.38325238E+00
  19   19   19     O    8   --   1.05752417E+02  9.32987082E+00  2.45391803E-01  7.35593045E+00
  20   20   20     O    8   --   9.95934794E+01  9.35323117E+00  1.44144726E-01  7.38298014E+00
  21   21   21     O    8   --   1.07338797E+02  8.03112471E+00  7.41832104E-02  6.01141896E+00
  22   22   22     O    8   --   1.23440289E+02  7.98582892E+00  5.60027153E-01  6.01951149E+00
  23   23   23     O    8   --   1.18158034E+02  7.99131955E+00 -2.17198948E-01  6.00136519E+00
  24   24   24     O    8   --   1.12716420E+02  7.97561582E+00 -5.40980684E-01  6.00542413E+00
  25   25   25     O    8   --   1.21152030E+02  7.99761818E+00 -3.59347563E-01  6.00043483E+00
  26   26   26     O    8   --   1.19011008E+02  8.02438298E+00 -1.84304770E-01  6.00098611E+00
  27   27   27     O    8   --   1.14029702E+02  8.04635374E+00 -1.66605068E+00  6.07152833E+00
  28   28   28     O    8   --   1.19839012E+02  7.96413605E+00  2.68404392E-01  6.01074085E+00
  29   29   29     O    8   --   1.12986736E+02  7.97407100E+00 -2.96773404E-01  6.00424523E+00
  30   30   30     O    8   --   1.17266324E+02  7.99874809E+00 -8.64175875E-02  6.00386544E+00
  31   31   31     O    8   --   1.12987399E+02  7.97853864E+00  9.37483225E-02  5.99727809E+00
  32   32   32     O    8   --   1.18710326E+02  8.04923524E+00 -1.65280904E-01  5.99614468E+00
  33   33   33     O    8   --   1.24024893E+02  7.98522182E+00  2.41853633E-02  6.00377981E+00
  34   34   34     O    8   --   1.15104156E+02  7.95550064E+00 -6.05722012E-02  5.95893788E+00
  35   35   35     O    8   --   1.15726204E+02  7.98648839E+00  4.09880843E-02  5.99111297E+00
  36   36   36     O    8   --   1.20103258E+02  8.05233071E+00  2.49462961E-01  6.01587381E+00
  37   37   37     O    8   --   1.05857657E+02  9.36935038E+00  5.05869636E-01  7.35375788E+00
  38   38   38     O    8   --   9.87262933E+01  9.37413825E+00  3.68329944E-01  7.38281984E+00
  39   39   39     O    8   --   1.05377682E+02  9.35260461E+00 -2.74368959E-01  7.35611177E+00
  40   40   40     O    8   --   9.90149201E+01  9.45042708E+00 -6.22058509E-02  7.38459328E+00
  41   41   41     Ca   20  --   8.93760231E+01  1.85438022E+01  1.65376607E-02  8.43710493E+00
  42   42   42     Ca   20  --   9.04703310E+01  2.04830245E+01 -1.82032581E+00  8.41383067E+00
  43   43   43     Ca   20  --   8.96767192E+01  2.20624490E+01  2.26777370E+00  8.43080332E+00
  44   44   44     Ca   20  --   9.01073952E+01  1.83142750E+01 -4.32013504E-01  8.41248461E+00
  45   45   45     Ca   20  --   9.00444332E+01  1.87517341E+01 -5.90908656E-01  8.43726323E+00
  46   46   46     Ca   20  --   9.05577448E+01  1.77237121E+01  2.88443970E-01  8.41448597E+00
  47   47   47     Ca   20  --   8.95676969E+01  1.85964425E+01 -1.79072169E-01  8.43129407E+00
  48   48   48     Ca   20  --   9.03486728E+01  1.77823840E+01 -3.93342887E-01  8.41134597E+00
  49   49   49     Ga   31  --   6.82702338E+01  2.86198614E+01 -4.81632881E-01  1.12432850E+01
  50   50   50     Ga   31  --   6.73027204E+01  2.78142206E+01  5.96930051E-02  1.12375141E+01
  51   51   51     Ga   31  --   6.78725784E+01  2.83699773E+01 -4.89495572E-01  1.12439594E+01
  52   52   52     Ga   31  --   6.66894135E+01  2.90451968E+01  5.25452775E-01  1.12384507E+01
  53   53   53     Br   35  --   2.94458228E+02  5.30803595E+01  6.46730570E+00  7.57106643E+00
  54   54   54     Br   35  --   2.62300144E+02  3.44497155E+01 -8.35920392E-02  7.77614636E+00
  55   55   55     Br   35  --   2.60513828E+02  3.44376756E+01  1.47132058E+00  7.77741233E+00
  56   56   56     Br   35  --   2.61754493E+02  3.43120361E+01  1.86768884E+00  7.77578158E+00
  57   57   57     Br   35  --   2.91577103E+02  3.42650448E+01 -1.37498078E+00  7.57623216E+00
  58   58   58     Br   35  --   2.43551769E+02  3.42188164E+01 -5.71462266E-01  7.77837809E+00
  59   59   59     Br   35  --   2.83317761E+02  3.82225325E+01  3.93724113E+00  7.56852843E+00
  60   60   60     Br   35  --   2.64829196E+02  3.44679021E+01  1.85201169E+00  7.77805995E+00
  61   61   61     Br   35  --   2.58256650E+02  3.55270505E+01  3.48652857E-01  7.77641849E+00
  62   62   62     Br   35  --   2.72817692E+02  3.43838036E+01 -5.49928052E-01  7.77829601E+00
  63   63   63     Br   35  --   2.83314157E+02  4.59897889E+01 -1.75000418E+00  7.57241743E+00
  64   64   64     Br   35  --   2.49722001E+02  3.68432445E+01 -4.33003802E+00  7.78199228E+00
------------------------------------------------------------------------------------------------
  Sum                            8.76392548E+03  1.04714103E+03  1.32827083E-11  4.55999999E+02
```

critic2 took 22.6 s, reading the grids included, with 16 threads (AMD EPYC).

Then they were found with those settings in the hybrid HSE06.

```
       N       E                     dE             d eps       ncg     rms          rms(c)
DAV:   1    -0.454904181838E+03   -0.45490E+03   -0.59350E+00  3216   0.163E+01    0.422E+00
DAV:   2    -0.455036568009E+03   -0.13239E+00   -0.99740E-01  2936   0.412E+00    0.370E+00
DAV:   3    -0.455046062206E+03   -0.94942E-02   -0.84799E-02  3072   0.107E+00    0.318E+00
DAV:   4    -0.455044869580E+03    0.11926E-02   -0.71160E-03  2344   0.420E-01    0.251E+00
DAV:   5    -0.455044215143E+03    0.65444E-03   -0.51044E-03  1944   0.298E-01    0.192E+00
DAV:   6    -0.455044247651E+03   -0.32508E-04   -0.20726E-03  1272   0.231E-01    0.145E+00
DAV:   7    -0.455044302429E+03   -0.54778E-04   -0.12531E-03  1104   0.212E-01    0.110E+00
DAV:   8    -0.455044389210E+03   -0.86781E-04   -0.12606E-03  1184   0.199E-01    0.878E-01
DAV:   9    -0.455044469601E+03   -0.80391E-04   -0.85895E-04  1088   0.173E-01    0.670E-01
DAV:  10    -0.455044535924E+03   -0.66323E-04   -0.74761E-04  1120   0.164E-01    0.518E-01
DAV:  11    -0.455044585342E+03   -0.49418E-04   -0.56507E-04  1088   0.139E-01    0.399E-01
DAV:  12    -0.455044619785E+03   -0.34443E-04   -0.44324E-04  1088   0.131E-01    0.305E-01
DAV:  13    -0.455044644300E+03   -0.24515E-04   -0.35571E-04  1088   0.108E-01    0.239E-01
DAV:  14    -0.455044660559E+03   -0.16258E-04   -0.27666E-04  1088   0.104E-01
   1 F= -.45504466E+03 E0= -.45504466E+03  d E =-.555025E-37  mag=    -4.0000
```

```
* Integrated atomic properties
# Integrable properties 1 to 4
# Id   cp   ncp   Name  Z   mult     Volume            Pop             Lap          electrons
  1    1    1      O    8   --   1.27580884E+02  7.97315733E+00 -9.30867114E-02  6.00451889E+00
  2    2    2      O    8   --   1.06297954E+02  8.01116400E+00  2.59880182E+00  6.00621256E+00
  3    3    3      O    8   --   1.15388364E+02  7.96793911E+00 -4.47542654E+00  6.00926303E+00
  4    4    4      O    8   --   1.10751062E+02  7.98881485E+00 -5.52110075E-01  6.01141407E+00
  5    5    5      O    8   --   1.16365886E+02  8.08447295E+00  6.51700601E-01  6.01242256E+00
  6    6    6      O    8   --   1.14215270E+02  8.00396738E+00 -8.99705121E-01  6.00976571E+00
  7    7    7      O    8   --   1.05685126E+02  8.04487753E+00  8.43274025E-01  6.07425520E+00
  8    8    8      O    8   --   1.32942279E+02  7.98816677E+00  4.62035479E-02  5.99816509E+00
  9    9    9      O    8   --   1.10303901E+02  7.95807222E+00 -4.43640415E-02  5.99411468E+00
  10   10   10     O    8   --   1.14644041E+02  7.98281293E+00 -6.50053451E-01  5.99472660E+00
  11   11   11     O    8   --   1.22115015E+02  7.97548250E+00 -1.26599905E-01  6.00640550E+00
  12   12   12     O    8   --   1.17184713E+02  7.97325647E+00  1.51906899E-01  6.00525102E+00
  13   13   13     O    8   --   1.16324868E+02  8.00200132E+00 -3.39385308E-01  6.00957056E+00
  14   14   14     O    8   --   1.17083124E+02  7.93798268E+00 -1.20417671E-01  5.94926379E+00
  15   15   15     O    8   --   1.14217540E+02  7.99533063E+00  1.59503068E-01  6.00650195E+00
  16   16   16     O    8   --   1.16989085E+02  7.96816284E+00  2.82906946E-01  5.99977889E+00
  17   17   17     O    8   --   1.04823082E+02  9.37998571E+00 -1.73855784E+00  7.36884569E+00
  18   18   18     O    8   --   9.90184654E+01  9.40474551E+00  8.01582698E-02  7.40328959E+00
  19   19   19     O    8   --   1.06096205E+02  9.34540772E+00  3.01871513E-01  7.37071884E+00
  20   20   20     O    8   --   9.99595585E+01  9.37368118E+00  6.36948075E-02  7.40313034E+00
  21   21   21     O    8   --   1.07280416E+02  8.03084372E+00  6.83668031E-02  6.01111500E+00
  22   22   22     O    8   --   1.23555385E+02  7.98508642E+00  5.50714506E-01  6.01898203E+00
  23   23   23     O    8   --   1.18221475E+02  7.99118874E+00 -2.63998697E-01  6.00162168E+00
  24   24   24     O    8   --   1.12767412E+02  7.97518496E+00 -5.36295616E-01  6.00554504E+00
  25   25   25     O    8   --   1.21454179E+02  7.99821010E+00 -3.31968180E-01  6.00115374E+00
  26   26   26     O    8   --   1.19061218E+02  8.02448934E+00 -1.72683184E-01  6.00098897E+00
  27   27   27     O    8   --   1.14132264E+02  8.04574468E+00 -1.74411332E+00  6.07211748E+00
  28   28   28     O    8   --   1.20004406E+02  7.96414324E+00  2.94500275E-01  6.01087345E+00
  29   29   29     O    8   --   1.12992502E+02  7.97419898E+00 -2.86649097E-01  6.00474270E+00
  30   30   30     O    8   --   1.17327058E+02  7.99873751E+00 -7.41432756E-02  6.00409800E+00
  31   31   31     O    8   --   1.12949485E+02  7.97827701E+00  9.01998941E-02  5.99711813E+00
  32   32   32     O    8   --   1.18788276E+02  8.04977686E+00 -2.08174801E-01  5.99675210E+00
  33   33   33     O    8   --   1.24156328E+02  7.98531475E+00  1.67902982E-02  6.00380448E+00
  34   34   34     O    8   --   1.15176958E+02  7.95200329E+00 -5.29754403E-02  5.95626974E+00
  35   35   35     O    8   --   1.15718316E+02  7.98610970E+00  7.52143504E-02  5.99094499E+00
  36   36   36     O    8   --   1.20244136E+02  8.05210161E+00  2.47787339E-01  6.01572861E+00
  37   37   37     O    8   --   1.06225247E+02  9.38506507E+00  4.01721117E-01  7.36873806E+00
  38   38   38     O    8   --   9.90937296E+01  9.39451079E+00  3.58231192E-01  7.40289178E+00
  39   39   39     O    8   --   1.05718357E+02  9.36814845E+00 -2.17832608E-01  7.37096338E+00
  40   40   40     O    8   --   9.93742364E+01  9.47059388E+00 -7.69984146E-02  7.40447585E+00
  41   41   41     Ca   20  --   8.91156090E+01  1.85310533E+01  8.88800365E-02  8.42410183E+00
  42   42   42     Ca   20  --   9.01825660E+01  2.04692272E+01 -1.83194945E+00  8.39962872E+00
  43   43   43     Ca   20  --   8.93795996E+01  2.20487361E+01  1.92890854E+00  8.41689238E+00
  44   44   44     Ca   20  --   8.98167496E+01  1.83002768E+01 -4.39542955E-01  8.39827753E+00
  45   45   45     Ca   20  --   8.97556803E+01  1.87390179E+01 -5.42218094E-01  8.42425549E+00
  46   46   46     Ca   20  --   9.02306772E+01  1.77096114E+01  3.05121952E-01  8.40023531E+00
  47   47   47     Ca   20  --   8.92834351E+01  1.85826877E+01 -1.93849763E-01  8.41759541E+00
  48   48   48     Ca   20  --   9.00258307E+01  1.77683286E+01 -3.89697531E-01  8.39711076E+00
  49   49   49     Ga   31  --   6.71478260E+01  2.85960924E+01 -7.29125118E-01  1.12198209E+01
  50   50   50     Ga   31  --   6.61896462E+01  2.77907802E+01 -2.10467710E-02  1.12143934E+01
  51   51   51     Ga   31  --   6.67699960E+01  2.83461509E+01 -1.02715473E+00  1.12204580E+01
  52   52   52     Ga   31  --   6.55969876E+01  2.90214768E+01  9.95302860E-01  1.12150317E+01
  53   53   53     Br   35  --   2.94939230E+02  5.30895063E+01  6.43839691E+00  7.58112157E+00
  54   54   54     Br   35  --   2.62199609E+02  3.44538372E+01 -6.46139987E-02  7.77888356E+00
  55   55   55     Br   35  --   2.60405393E+02  3.44415085E+01  1.38165894E+00  7.78015651E+00
  56   56   56     Br   35  --   2.61651518E+02  3.43165283E+01  1.87260025E+00  7.77888669E+00
  57   57   57     Br   35  --   2.92062517E+02  3.42740017E+01 -1.59783378E+00  7.58605842E+00
  58   58   58     Br   35  --   2.43839581E+02  3.42237386E+01 -4.26045835E-01  7.78261395E+00
  59   59   59     Br   35  --   2.83748531E+02  3.82315961E+01  4.36135865E+00  7.57825212E+00
  60   60   60     Br   35  --   2.64712914E+02  3.44718301E+01  1.85783472E+00  7.78062765E+00
  61   61   61     Br   35  --   2.58144983E+02  3.55305736E+01  2.37978101E-01  7.77891714E+00
  62   62   62     Br   35  --   2.72771156E+02  3.43887984E+01 -3.87989600E-01  7.78185368E+00
  63   63   63     Br   35  --   2.83745622E+02  4.59988678E+01 -1.33600251E+00  7.58229994E+00
  64   64   64     Br   35  --   2.49982018E+02  3.68479304E+01 -4.75897883E+00  7.78598699E+00
------------------------------------------------------------------------------------------------
  Sum                            8.76392548E+03  1.04714137E+03  2.32169839E-12  4.55999999E+02
```

The error bar is the root of the sum of the squares of the two changes in each element's mean. It covers the settings and the choice between these two functionals, and not the choice of how to divide space.

| Element | First run (e) | Lighter settings (e) | HSE06 (e) | ± |
| --- | --- | --- | --- | --- |
| Ca | +1.577 | +1.576 | +1.590 | 0.014 |
| Ga | +1.764 | +1.759 | +1.783 | 0.024 |
| Br | -0.709 | -0.709 | -0.715 | 0.005 |
| O | -0.279 | -0.278 | -0.282 | 0.004 |

Hirshfeld's rule divides space otherwise. It shares the density at each point among the atoms in proportion to their free, neutral densities, and usually gives smaller charges. Here it was applied to the smooth valence density of the first run.

```
* Integrated atomic properties
# Integrable properties 1 to 4
# Id   cp   ncp   Name  Z   mult     Volume            Pop             Lap          electrons
  1    1    1      O    8   --   1.22105560E+02  8.00862898E+00 -6.63412548E-02  5.99383332E+00
  2    2    2      O    8   --   1.06515636E+02  7.99201170E+00 -4.19241551E-02  6.00092983E+00
  3    3    3      O    8   --   1.13431693E+02  7.97505424E+00 -4.53388403E-02  5.99884264E+00
  4    4    4      O    8   --   1.07103648E+02  7.97358466E+00 -6.02120274E-02  5.99693858E+00
  5    5    5      O    8   --   1.14534719E+02  8.00161509E+00 -3.67374942E-02  6.00279809E+00
  6    6    6      O    8   --   1.13224378E+02  7.99299215E+00 -6.25745656E-02  6.00069969E+00
  7    7    7      O    8   --   9.25502450E+01  7.97117977E+00 -4.82830233E-01  5.96287682E+00
  8    8    8      O    8   --   1.26580299E+02  8.03398899E+00 -4.43099680E-02  5.99220124E+00
  9    9    9      O    8   --   1.09447947E+02  7.97545837E+00 -9.68514518E-03  5.99375709E+00
  10   10   10     O    8   --   1.14719120E+02  7.99675969E+00 -9.44963150E-03  5.99445709E+00
  11   11   11     O    8   --   1.18617090E+02  7.99575949E+00 -4.48429177E-02  5.99810273E+00
  12   12   12     O    8   --   1.15230099E+02  7.98926204E+00 -3.69046817E-02  5.99984004E+00
  13   13   13     O    8   --   1.16917803E+02  8.02218584E+00 -1.43240278E-02  6.00630037E+00
  14   14   14     O    8   --   1.12692338E+02  7.92410332E+00 -8.64710928E-02  5.94292206E+00
  15   15   15     O    8   --   1.13683569E+02  8.00680658E+00 -1.89335155E-02  6.00406674E+00
  16   16   16     O    8   --   1.15829165E+02  7.98906711E+00 -1.20985726E-02  5.99879106E+00
  17   17   17     O    8   --   5.78885631E+01  8.36128429E+00 -2.42267791E+00  6.35550284E+00
  18   18   18     O    8   --   5.75244404E+01  8.41924424E+00 -2.42603183E+00  6.42253936E+00
  19   19   19     O    8   --   5.79806558E+01  8.35196637E+00 -2.42321223E+00  6.35485112E+00
  20   20   20     O    8   --   5.76878985E+01  8.40154578E+00 -2.42611204E+00  6.42209520E+00
  21   21   21     O    8   --   1.07550935E+02  7.98939042E+00 -9.21825210E-03  6.00792249E+00
  22   22   22     O    8   --   1.15727218E+02  8.03700401E+00 -1.41159860E-01  5.99224797E+00
  23   23   23     O    8   --   1.16216085E+02  7.99931353E+00 -2.83855190E-02  5.99800877E+00
  24   24   24     O    8   --   1.10719694E+02  7.98419671E+00 -6.04473060E-02  5.99817558E+00
  25   25   25     O    8   --   1.16895954E+02  8.00095625E+00 -6.49100115E-02  5.98992846E+00
  26   26   26     O    8   --   1.17131794E+02  7.97841194E+00 -4.19605068E-02  5.99633656E+00
  27   27   27     O    8   --   9.98236640E+01  7.93680132E+00 -4.83946778E-01  5.95933641E+00
  28   28   28     O    8   --   1.14503089E+02  7.97534878E+00 -1.24610921E-01  5.98762059E+00
  29   29   29     O    8   --   1.12765379E+02  7.97618201E+00 -1.49030413E-02  6.00147699E+00
  30   30   30     O    8   --   1.16963518E+02  8.00464561E+00 -1.14646293E-02  6.00144861E+00
  31   31   31     O    8   --   1.12324122E+02  8.10665334E+00 -3.47634260E-02  5.99502971E+00
  32   32   32     O    8   --   1.17574322E+02  7.97539501E+00 -6.08895665E-02  5.98601831E+00
  33   33   33     O    8   --   1.21882674E+02  7.99420968E+00 -3.69748914E-02  5.99886591E+00
  34   34   34     O    8   --   1.10722048E+02  7.93531731E+00 -1.13016544E-01  5.94666131E+00
  35   35   35     O    8   --   1.15612048E+02  8.03024221E+00 -1.18798894E-03  5.99374906E+00
  36   36   36     O    8   --   1.14117340E+02  7.97897618E+00 -1.23211088E-01  5.99297596E+00
  37   37   37     O    8   --   5.81755369E+01  8.34885874E+00 -2.42310700E+00  6.35481493E+00
  38   38   38     O    8   --   5.75599437E+01  8.41283335E+00 -2.42579965E+00  6.42252661E+00
  39   39   39     O    8   --   5.79533238E+01  8.34290523E+00 -2.42507614E+00  6.35557079E+00
  40   40   40     O    8   --   5.74961650E+01  8.43754370E+00 -2.42659490E+00  6.42283885E+00
  41   41   41     Ca   20  --   1.88356701E+02  1.95352773E+01  3.11835180E+00  9.72198412E+00
  42   42   42     Ca   20  --   1.91466915E+02  1.92576348E+01  3.28630117E+00  9.69516975E+00
  43   43   43     Ca   20  --   2.24151059E+02  1.93099546E+01  3.43529071E+00  9.73118801E+00
  44   44   44     Ca   20  --   1.91876534E+02  1.97241552E+01  3.29490847E+00  9.69482283E+00
  45   45   45     Ca   20  --   1.97753932E+02  1.94478100E+01  3.07957411E+00  9.71593898E+00
  46   46   46     Ca   20  --   1.99358628E+02  1.95060149E+01  3.26846481E+00  9.69269699E+00
  47   47   47     Ca   20  --   2.22015959E+02  1.93677825E+01  3.42043895E+00  9.73153227E+00
  48   48   48     Ca   20  --   1.98862466E+02  1.93778035E+01  3.25125751E+00  9.69087314E+00
  49   49   49     Ga   31  --   1.37830677E+02  2.96348794E+01  2.33940269E+00  1.25621876E+01
  50   50   50     Ga   31  --   1.38254970E+02  2.92833363E+01  2.34701617E+00  1.25618913E+01
  51   51   51     Ga   31  --   1.37741794E+02  2.92566409E+01  2.34562331E+00  1.25643370E+01
  52   52   52     Ga   31  --   1.36987186E+02  2.94467808E+01  2.34607390E+00  1.25641430E+01
  53   53   53     Br   35  --   2.42748612E+02  3.36598268E+01 -6.62182137E-01  7.11047648E+00
  54   54   54     Br   35  --   2.00681810E+02  4.09728268E+01 -1.33087437E+00  7.12120461E+00
  55   55   55     Br   35  --   1.97311475E+02  3.73772756E+01 -1.39031849E+00  7.09191937E+00
  56   56   56     Br   35  --   2.01309335E+02  4.11226680E+01 -1.33234892E+00  7.12143436E+00
  57   57   57     Br   35  --   2.39708537E+02  3.40328183E+01 -6.69837310E-01  7.11246226E+00
  58   58   58     Br   35  --   1.73667782E+02  3.40927792E+01 -1.48741281E+00  7.05949997E+00
  59   59   59     Br   35  --   2.32496977E+02  3.39651722E+01 -6.53869679E-01  7.10683568E+00
  60   60   60     Br   35  --   2.02414638E+02  3.54664357E+01 -1.30241611E+00  7.12256131E+00
  61   61   61     Br   35  --   1.95938128E+02  3.94122546E+01 -1.40738963E+00  7.08885789E+00
  62   62   62     Br   35  --   2.07085546E+02  3.44866466E+01 -1.29993417E+00  7.12308546E+00
  63   63   63     Br   35  --   2.32958255E+02  3.38069139E+01 -6.56641682E-01  7.10863269E+00
  64   64   64     Br   35  --   1.76967845E+02  3.69221624E+01 -1.51683813E+00  7.06236339E+00
------------------------------------------------------------------------------------------------
  Sum                            8.76392548E+03  1.03129353E+03  1.12354126E-10  4.55999998E+02
```

critic2 took 37.3 s, reading the grids included, with 16 threads (AMD EPYC).

| Element | Valence | Mean N | Hirshfeld charge (e) | Bader charge (e) |
| --- | --- | --- | --- | --- |
| Ca | 10 | 9.709 | +0.291 | +1.577 |
| Ga | 13 | 12.563 | +0.437 | +1.764 |
| Br | 7 | 7.102 | -0.102 | -0.709 |
| O | 6 | 6.071 | -0.071 | -0.279 |

The nominal charges are oxidation states that were assumed with the composition, and not calculated, so they need not be this structure's. Against them the mean Bader charges are Ca +1.58 for +2 (79%), Ga +1.76 for +1 (176%), Br -0.71 for +5 (the opposite sign) and O -0.28 for -2 (14%).

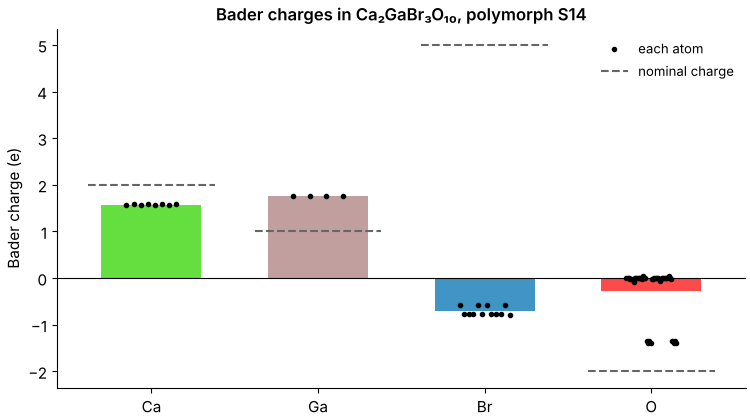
The Bader charge of each atom (dots) and each element's mean (bars), with the assumed nominal charges (dashed).

Neighbours are pairs with no third atom in the sphere that they span, and within 1.2 times either atom's nearest distance, with each distance scaled by the two covalent radii. A contact with under a fifth of the density of the densest one between the same elements is left out, as is one whose line dips twice. Along each pair's straight line the density of all electrons was interpolated, and its least value found. That lies close to the bond critical point of an unbent bond. It is low where closed shells touch, and higher where electrons are shared. Its place divides the distance into two radii.

| Pair | Distance (Å) | In the cell | Least density (e/Å³) | First radius (Å) | Second radius (Å) |
| --- | --- | --- | --- | --- | --- |
| O14–O27 | 1.207 | 1 | 3.741 | 0.60 | 0.60 |
| O34–O7 | 1.207 | 1 | 3.742 | 0.60 | 0.60 |
| O4–O9 | 1.208 | 1 | 3.737 | 0.60 | 0.60 |
| O10–O3 | 1.208 | 1 | 3.735 | 0.60 | 0.60 |
| O12–O2 | 1.208 | 1 | 3.733 | 0.60 | 0.60 |
| O13–O8 | 1.208 | 1 | 3.733 | 0.60 | 0.60 |
| O35–O5 | 1.208 | 1 | 3.734 | 0.60 | 0.60 |
| O1–O11 | 1.209 | 1 | 3.728 | 0.60 | 0.60 |
| O15–O25 | 1.209 | 1 | 3.731 | 0.60 | 0.60 |
| O21–O31 | 1.209 | 1 | 3.731 | 0.60 | 0.60 |
| O22–O32 | 1.209 | 1 | 3.727 | 0.60 | 0.60 |
| O23–O30 | 1.209 | 1 | 3.731 | 0.60 | 0.60 |
| O24–O29 | 1.209 | 1 | 3.731 | 0.60 | 0.60 |
| O26–O36 | 1.209 | 1 | 3.731 | 0.60 | 0.60 |
| O28–O33 | 1.209 | 1 | 3.731 | 0.60 | 0.60 |
| O16–O6 | 1.210 | 1 | 3.723 | 0.60 | 0.60 |
| Ga1–O40 | 1.825 | 1 | 0.877 | 0.88 | 0.95 |
| Ga2–O18 | 1.825 | 1 | 0.878 | 0.88 | 0.95 |
| Ga4–O38 | 1.826 | 1 | 0.877 | 0.88 | 0.95 |
| Ga3–O20 | 1.827 | 1 | 0.875 | 0.88 | 0.95 |
| Ga1–O19 | 1.847 | 1 | 0.821 | 0.89 | 0.96 |
| Ga2–O37 | 1.848 | 1 | 0.818 | 0.89 | 0.96 |
| Ga4–O17 | 1.848 | 1 | 0.819 | 0.89 | 0.96 |
| Ga3–O39 | 1.849 | 1 | 0.817 | 0.89 | 0.96 |
| Ga1–O37 | 1.885 | 1 | 0.747 | 0.90 | 0.98 |
| Ga2–O39 | 1.885 | 1 | 0.746 | 0.90 | 0.98 |
| Ga3–O17 | 1.885 | 1 | 0.747 | 0.90 | 0.98 |
| Ga4–O19 | 1.885 | 1 | 0.747 | 0.90 | 0.98 |
| Ga3–Br1 | 2.359 | 1 | 0.523 | 1.04 | 1.32 |
| Ga1–Br7 | 2.360 | 1 | 0.523 | 1.04 | 1.32 |
| Ga4–Br11 | 2.361 | 1 | 0.521 | 1.04 | 1.32 |
| Ga2–Br5 | 2.363 | 1 | 0.519 | 1.04 | 1.32 |
| Ca3–O20 | 2.265 | 1 | 0.343 | 1.13 | 1.13 |
| Ca3–O18 | 2.266 | 1 | 0.342 | 1.13 | 1.13 |
| Ca7–O38 | 2.266 | 1 | 0.342 | 1.13 | 1.13 |
| Ca7–O40 | 2.269 | 1 | 0.339 | 1.13 | 1.13 |
| Ca5–O40 | 2.284 | 1 | 0.320 | 1.14 | 1.14 |
| Ca1–O18 | 2.294 | 1 | 0.313 | 1.15 | 1.15 |
| Ca5–O38 | 2.295 | 1 | 0.313 | 1.15 | 1.15 |
| Ca1–O20 | 2.301 | 1 | 0.308 | 1.15 | 1.15 |
| Ca4–O20 | 2.307 | 1 | 0.309 | 1.15 | 1.15 |
| Ca2–O38 | 2.308 | 1 | 0.309 | 1.15 | 1.15 |
| Ca8–O40 | 2.309 | 1 | 0.308 | 1.15 | 1.15 |
| Ca6–O18 | 2.310 | 1 | 0.308 | 1.16 | 1.16 |
| Ca4–O19 | 2.333 | 1 | 0.280 | 1.17 | 1.17 |
| Ca6–O17 | 2.334 | 1 | 0.279 | 1.17 | 1.17 |
| Ca8–O39 | 2.340 | 1 | 0.275 | 1.17 | 1.17 |
| Ca2–O37 | 2.341 | 1 | 0.274 | 1.17 | 1.17 |
| Ca6–O39 | 2.506 | 1 | 0.194 | 1.23 | 1.28 |
| Ca4–O17 | 2.511 | 1 | 0.192 | 1.23 | 1.28 |
| Ca2–O19 | 2.515 | 1 | 0.190 | 1.23 | 1.28 |
| Ca8–O37 | 2.517 | 1 | 0.189 | 1.23 | 1.28 |
| Ca7–Br6 | 2.788 | 1 | 0.198 | 1.25 | 1.53 |
| Ca3–Br12 | 2.793 | 1 | 0.196 | 1.26 | 1.54 |
| Ca3–Br6 | 2.937 | 1 | 0.146 | 1.29 | 1.64 |
| Ca7–Br12 | 2.939 | 1 | 0.145 | 1.29 | 1.65 |
| Ca1–Br6 | 2.946 | 1 | 0.141 | 1.30 | 1.65 |
| Ca1–Br9 | 2.950 | 1 | 0.147 | 1.30 | 1.65 |
| Ca4–Br9 | 2.957 | 1 | 0.145 | 1.30 | 1.66 |
| Ca5–Br3 | 2.959 | 1 | 0.143 | 1.30 | 1.66 |
| Ca2–Br3 | 2.961 | 1 | 0.144 | 1.30 | 1.66 |
| Ca6–Br9 | 2.966 | 1 | 0.142 | 1.31 | 1.66 |
| Ca5–Br12 | 2.974 | 1 | 0.133 | 1.31 | 1.67 |
| Ca8–Br3 | 2.975 | 1 | 0.140 | 1.31 | 1.67 |
| Ca5–Br2 | 2.985 | 1 | 0.138 | 1.31 | 1.67 |
| Ca1–Br4 | 2.997 | 1 | 0.135 | 1.32 | 1.68 |
| Ca5–Br10 | 3.002 | 1 | 0.133 | 1.32 | 1.68 |
| Ca1–Br8 | 3.004 | 1 | 0.133 | 1.32 | 1.68 |
| Ca7–Br7 | 3.008 | 1 | 0.133 | 1.32 | 1.68 |
| Ca7–Br11 | 3.010 | 1 | 0.133 | 1.32 | 1.69 |
| Ca4–Br2 | 3.024 | 1 | 0.127 | 1.33 | 1.69 |
| Ca2–Br10 | 3.028 | 1 | 0.126 | 1.33 | 1.70 |
| Ca3–Br1 | 3.030 | 1 | 0.127 | 1.33 | 1.70 |
| Ca3–Br5 | 3.033 | 1 | 0.127 | 1.33 | 1.70 |
| Ca8–Br8 | 3.033 | 1 | 0.125 | 1.33 | 1.70 |
| Ca6–Br4 | 3.042 | 1 | 0.122 | 1.34 | 1.70 |
| Ca5–Br9 | 3.089 | 1 | 0.108 | 1.36 | 1.73 |
| Ca1–Br3 | 3.094 | 1 | 0.107 | 1.36 | 1.73 |
| Ca4–Br4 | 3.094 | 1 | 0.111 | 1.36 | 1.73 |
| Ca6–Br8 | 3.094 | 1 | 0.111 | 1.36 | 1.73 |
| Ca2–Br2 | 3.101 | 1 | 0.109 | 1.36 | 1.74 |
| Ca8–Br10 | 3.118 | 1 | 0.105 | 1.37 | 1.75 |
| Ca8–Br4 | 3.180 | 1 | 0.092 | 1.40 | 1.78 |
| Ca2–Br8 | 3.184 | 1 | 0.092 | 1.40 | 1.78 |
| Ca6–Br2 | 3.194 | 1 | 0.090 | 1.41 | 1.79 |
| Ca4–Br10 | 3.202 | 1 | 0.088 | 1.41 | 1.79 |
| Ca1–Ca8 | 3.997 | 1 | 0.028 | 2.08 | 1.92 |
| Ca5–Ca6 | 4.005 | 1 | 0.028 | 2.08 | 1.92 |
| Ca1–Ca2 | 4.017 | 1 | 0.028 | 2.09 | 1.93 |
| Ca4–Ca5 | 4.022 | 1 | 0.027 | 1.93 | 2.09 |

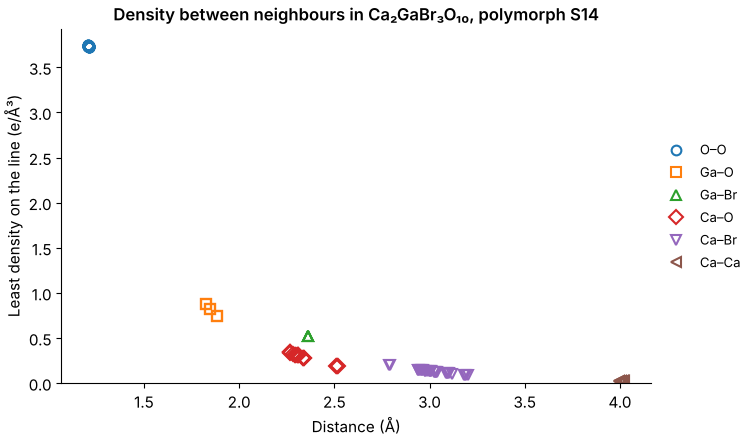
The least electron density on the straight line between each pair of neighbours, against their distance.

This is the density in e/Å³ along the densest contact of each pair of elements, against the share of the way from the first atom to the second.

| Share | O–O, 1.21 Å | Ga–O, 1.83 Å | Ga–Br, 2.36 Å | Ca–O, 2.27 Å | Ca–Br, 2.79 Å | Ca–Ca, 4.00 Å |
| --- | --- | --- | --- | --- | --- | --- |
| 0.15 | 15.3 | 54.2 | 28.8 | 7.87 | 5.81 | 3.14 |
| 0.20 | 7.24 | 26.3 | 9.6 | 5.3 | 3.78 | 1.09 |
| 0.25 | 5.63 | 11.1 | 3.26 | 3.61 | 1.95 | 0.331 |
| 0.30 | 4.94 | 4.69 | 1.32 | 2.1 | 0.903 | 0.107 |
| 0.35 | 4.43 | 2.19 | 0.726 | 1.15 | 0.426 | 0.0468 |
| 0.40 | 4.05 | 1.24 | 0.55 | 0.635 | 0.24 | 0.032 |
| 0.45 | 3.83 | 0.926 | 0.526 | 0.404 | 0.198 | 0.0286 |
| 0.50 | 3.74 | 0.887 | 0.583 | 0.343 | 0.233 | 0.0278 |
| 0.55 | 3.81 | 1.02 | 0.703 | 0.395 | 0.326 | 0.028 |
| 0.60 | 4.04 | 1.31 | 0.885 | 0.553 | 0.483 | 0.031 |
| 0.65 | 4.4 | 1.79 | 1.14 | 0.857 | 0.731 | 0.0456 |
| 0.70 | 4.9 | 2.51 | 1.54 | 1.41 | 1.09 | 0.106 |
| 0.75 | 5.57 | 3.55 | 2.52 | 2.32 | 1.63 | 0.331 |
| 0.80 | 7.17 | 4.9 | 6.78 | 3.8 | 3.2 | 1.09 |
| 0.85 | 15.3 | 6.69 | 27 | 5.87 | 12.5 | 3.14 |

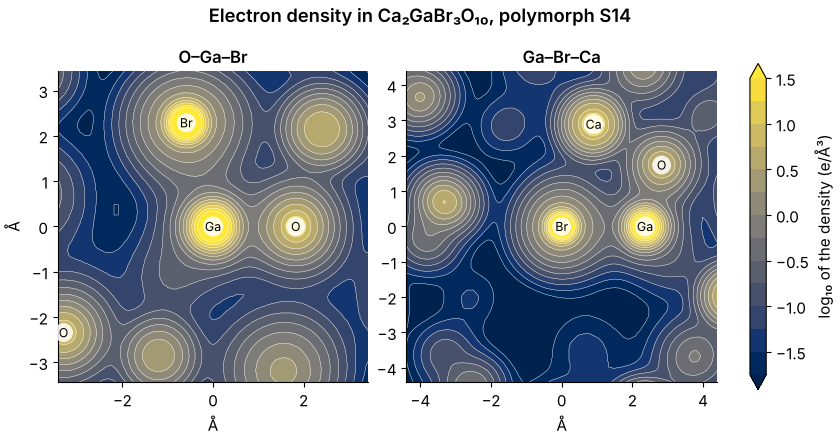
The density of all electrons in planes through O–Ga–Br and Ga–Br–Ca, with contours a quarter of a decade apart. Atoms within 0.35 Å of a plane are labelled.

The electron localisation function, ELF, is near 1 where electrons pair, 0.5 in a uniform gas, and near 0 between closed shells. It was found from the smooth valence orbitals, as the mean of the two spins', on a grid of 50×70×96 points, so it is only qualitative near a nucleus, and means nothing inside the cores. These are its values along the same lines.

| Share | O–O | Ga–O | Ga–Br | Ca–O | Ca–Br | Ca–Ca |
| --- | --- | --- | --- | --- | --- | --- |
| 0.25 | 0.47 | 0.04 | 0.13 | 0.86 | 0.85 | 0.50 |
| 0.30 | 0.59 | 0.10 | 0.18 | 0.84 | 0.70 | 0.09 |
| 0.35 | 0.69 | 0.16 | 0.18 | 0.69 | 0.34 | 0.02 |
| 0.40 | 0.76 | 0.19 | 0.23 | 0.37 | 0.10 | 0.01 |
| 0.45 | 0.81 | 0.21 | 0.44 | 0.12 | 0.08 | 0.02 |
| 0.50 | 0.82 | 0.32 | 0.68 | 0.10 | 0.33 | 0.03 |
| 0.55 | 0.80 | 0.54 | 0.79 | 0.27 | 0.68 | 0.02 |
| 0.60 | 0.76 | 0.72 | 0.83 | 0.57 | 0.83 | 0.02 |
| 0.65 | 0.68 | 0.80 | 0.83 | 0.79 | 0.88 | 0.02 |
| 0.70 | 0.58 | 0.80 | 0.81 | 0.85 | 0.89 | 0.10 |
| 0.75 | 0.47 | 0.76 | 0.76 | 0.86 | 0.88 | 0.52 |

| Pair | Mean ELF where the density is least |
| --- | --- |
| O–O | 0.82 |
| Ga–O | 0.24 |
| Ga–Br | 0.39 |
| Ca–O | 0.09 |
| Ca–Br | 0.06 |
| Ca–Ca | 0.03 |

Its maxima above 0.6 that lie over 0.45 Å from every nucleus mark bonding pairs, lone pairs, or the closed outer shell of an anion or a cation. One this close to a heavy atom can lie inside its core. In a void with almost no density the function is unreliable. Those over 0.5 Å beyond the nearest atom's covalent radius aren't listed. This is the highest beside each site.

| Nearest site | ELF | Fractional position | Distance (Å) | Next nearest | Its distance (Å) |
| --- | --- | --- | --- | --- | --- |
| Br5 | 0.91 | 0.380 0.743 0.240 | 0.84 | Ga2 | 2.78 |
| Br1 | 0.91 | 0.720 0.571 0.240 | 0.81 | Ga3 | 2.77 |
| Br11 | 0.91 | 0.360 0.229 0.240 | 0.84 | Ga4 | 2.80 |
| Br7 | 0.91 | 0.700 0.071 0.240 | 0.86 | Ga1 | 2.77 |
| Br9 | 0.91 | 0.260 0.471 0.708 | 0.84 | O1 | 2.75 |
| Br3 | 0.91 | 0.260 0.957 0.708 | 0.84 | O25 | 2.60 |
| Br4 | 0.91 | 0.920 0.657 0.719 | 0.88 | O8 | 2.81 |
| Br10 | 0.91 | 0.920 0.157 0.719 | 0.87 | O31 | 2.60 |
| Br8 | 0.91 | 0.620 0.829 0.719 | 0.89 | O33 | 2.79 |
| Br2 | 0.91 | 0.600 0.329 0.719 | 0.88 | O26 | 2.61 |
| O14 | 0.90 | 0.140 0.329 0.146 | 0.58 | O27 | 1.61 |
| O34 | 0.90 | 0.960 0.729 0.135 | 0.60 | O7 | 1.65 |
| O31 | 0.90 | 0.100 0.157 0.896 | 0.58 | O21 | 1.61 |
| O15 | 0.90 | 0.360 0.029 0.896 | 0.59 | O25 | 1.62 |
| O1 | 0.90 | 0.340 0.386 0.875 | 0.58 | O11 | 1.60 |
| O32 | 0.90 | 0.480 0.700 0.844 | 0.58 | O22 | 1.61 |
| O12 | 0.90 | 0.380 0.371 0.094 | 0.61 | O2 | 1.63 |
| O35 | 0.90 | 0.320 0.514 0.990 | 0.59 | O5 | 1.63 |
| O11 | 0.90 | 0.520 0.300 0.896 | 0.61 | O1 | 1.64 |
| O30 | 0.90 | 0.780 0.243 0.031 | 0.59 | O23 | 1.62 |
| O28 | 0.90 | 0.600 0.114 0.833 | 0.60 | O33 | 1.64 |
| O24 | 0.90 | 0.420 0.943 0.115 | 0.57 | O29 | 1.60 |
| O5 | 0.90 | 0.100 0.514 0.021 | 0.59 | O35 | 1.61 |
| O10 | 0.90 | 0.620 0.514 0.000 | 0.57 | O3 | 1.62 |
| O26 | 0.90 | 0.840 0.386 0.885 | 0.60 | O36 | 1.62 |
| O6 | 0.90 | 0.700 0.771 0.125 | 0.57 | O16 | 1.59 |
| O29 | 0.90 | 0.280 0.814 0.010 | 0.59 | O24 | 1.64 |
| O22 | 0.90 | 0.280 0.757 0.854 | 0.57 | O32 | 1.60 |
| O9 | 0.90 | 0.960 0.943 0.990 | 0.60 | O4 | 1.62 |
| O16 | 0.90 | 0.580 0.829 0.010 | 0.59 | O6 | 1.64 |
| O23 | 0.90 | 0.600 0.071 0.042 | 0.57 | O30 | 1.58 |
| O25 | 0.90 | 0.120 0.986 0.833 | 0.60 | O15 | 1.61 |
| O8 | 0.90 | 0.800 0.771 0.854 | 0.58 | O13 | 1.59 |
| O33 | 0.90 | 0.720 0.014 0.906 | 0.60 | O28 | 1.61 |
| O36 | 0.90 | 0.980 0.429 0.792 | 0.60 | O26 | 1.62 |
| O4 | 0.90 | 0.920 0.071 0.062 | 0.61 | O9 | 1.64 |
| O13 | 0.90 | 0.000 0.743 0.906 | 0.60 | O8 | 1.60 |
| O3 | 0.90 | 0.820 0.457 0.042 | 0.60 | O10 | 1.63 |
| O21 | 0.90 | 0.980 0.243 0.969 | 0.59 | O31 | 1.62 |
| O2 | 0.90 | 0.380 0.186 0.073 | 0.59 | O12 | 1.63 |
| O27 | 0.90 | 0.960 0.400 0.177 | 0.59 | O14 | 1.63 |
| O7 | 0.90 | 0.040 0.886 0.240 | 0.59 | O34 | 1.59 |
| Br6 | 0.89 | 0.120 0.743 0.375 | 0.84 | Ca3 | 2.20 |
| Br12 | 0.89 | 0.120 0.243 0.375 | 0.80 | Ca7 | 2.22 |
| Ca8 | 0.88 | 0.900 0.857 0.531 | 0.60 | O40 | 2.14 |
| Ca6 | 0.88 | 0.460 0.500 0.531 | 0.60 | O18 | 2.12 |
| Ca4 | 0.88 | 0.900 0.357 0.531 | 0.63 | O20 | 2.13 |
| Ca2 | 0.88 | 0.460 0.000 0.531 | 0.63 | O38 | 2.08 |
| O19 | 0.87 | 0.760 0.229 0.479 | 0.61 | Ca4 | 1.80 |
| O17 | 0.87 | 0.560 0.429 0.479 | 0.59 | Ca6 | 1.79 |
| O37 | 0.87 | 0.560 0.929 0.479 | 0.59 | Ca2 | 1.80 |
| O39 | 0.87 | 0.760 0.729 0.479 | 0.63 | Ca8 | 1.77 |
| Ca5 | 0.87 | 0.200 0.129 0.562 | 0.61 | O38 | 2.03 |
| Ca1 | 0.87 | 0.200 0.629 0.562 | 0.61 | O18 | 2.03 |
| Ca7 | 0.87 | 0.100 0.086 0.375 | 0.59 | O40 | 2.04 |
| Ca3 | 0.87 | 0.100 0.586 0.375 | 0.58 | O20 | 2.05 |
| O40 | 0.86 | 0.020 0.043 0.448 | 0.63 | Ca7 | 1.67 |
| O20 | 0.86 | 0.020 0.543 0.448 | 0.63 | Ca3 | 1.67 |
| O38 | 0.86 | 0.280 0.086 0.448 | 0.59 | Ca7 | 1.72 |
| O18 | 0.86 | 0.280 0.600 0.438 | 0.62 | Ca3 | 1.65 |

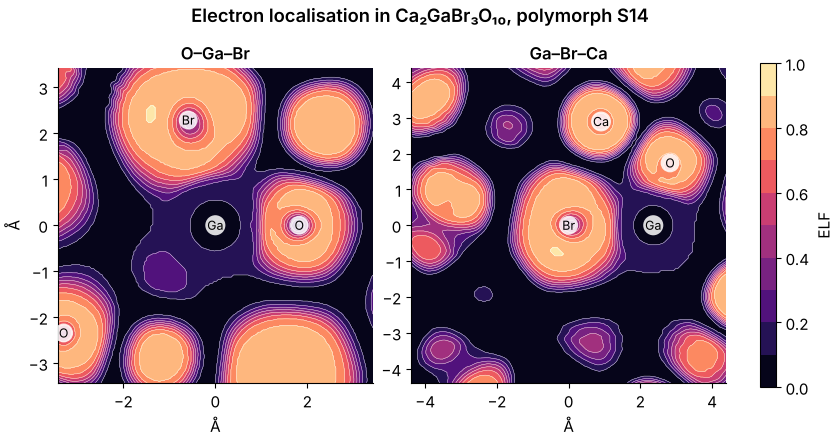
The electron localisation function of the valence electrons in planes through O–Ga–Br and Ga–Br–Ca. Atoms within 0.35 Å of a plane are labelled, and values inside their cores mean nothing. Any specks or ragged edges where the density is low are numerical noise.

VASP averages an electron's electrostatic energy in the smooth density over a small sphere round each nucleus. Between atoms of one element, a lower energy tends to bind the core electrons more tightly. It isn't a core level, which also feels exchange and correlation, and the true shape of the atom's own shells inside its sphere. So calculated core levels can split by more or less. These are VASP's values in eV, with the atoms in order of atomic number.

```
 average (electrostatic) potential at core
       1-125.8917       2-126.0844       3-126.0896       4-126.2812       5-126.0658
       6-126.0762       7-126.9261       8-125.8401       9-126.2669      10-126.0752
      11-125.8929      12-126.0838      13-125.8296      14-126.9042      15-125.8734
      16-126.0669      17-122.7978      18-121.8652      19-122.8070      20-121.8603
      21-125.9906      22-125.8918      23-126.0662      24-126.0608      25-125.8781
      26-125.8824      27-126.9243      28-125.8983      29-126.0503      30-126.0595
      31-125.9953      32-125.8968      33-125.8968      34-126.9093      35-126.0663
      36-125.8757      37-122.8133      38-121.8521      39-122.8039      40-121.8688
      41-101.9337      42-102.0609      43-101.8847      44-102.0496      45-101.9105
      46-102.0552      47-101.8736      48-102.0786      49-119.4838      50-119.4934
      51-119.4838      52-119.4817      53 -68.9693      54 -68.3554      55 -68.7329
      56 -68.3478      57 -68.9850      58 -68.6867      59 -68.9700      60 -68.3405
      61 -68.7537      62 -68.3384      63 -68.9698      64 -68.6598
```

| Site | Energy at the core (eV) | Below the element's mean (eV) | Madelung potential of the Bader charges (V) | Of the nominal charges (V) |
| --- | --- | --- | --- | --- |
| Ca1 | -101.934 | -0.05 | -11.36 | +76.36 |
| Ca2 | -102.061 | +0.08 | -11.53 | +69.56 |
| Ca3 | -101.885 | -0.10 | -10.83 | +48.69 |
| Ca4 | -102.050 | +0.07 | -11.55 | +69.57 |
| Ca5 | -101.910 | -0.07 | -11.41 | +77.10 |
| Ca6 | -102.055 | +0.07 | -11.51 | +70.79 |
| Ca7 | -101.874 | -0.11 | -10.84 | +48.77 |
| Ca8 | -102.079 | +0.10 | -11.52 | +70.65 |
| Ga1 | -119.484 | 0.00 | -16.44 | +61.39 |
| Ga2 | -119.493 | +0.01 | -16.48 | +61.22 |
| Ga3 | -119.484 | 0.00 | -16.42 | +61.80 |
| Ga4 | -119.482 | 0.00 | -16.46 | +61.89 |
| Br1 | -68.969 | +0.29 | +6.09 | -14.46 |
| Br2 | -68.355 | -0.32 | +6.75 | +22.75 |
| Br3 | -68.733 | +0.06 | +7.37 | +29.54 |
| Br4 | -68.348 | -0.33 | +6.73 | +22.78 |
| Br5 | -68.985 | +0.31 | +6.12 | -15.56 |
| Br6 | -68.687 | +0.01 | +9.00 | +44.94 |
| Br7 | -68.970 | +0.29 | +6.08 | -15.07 |
| Br8 | -68.341 | -0.34 | +6.74 | +23.07 |
| Br9 | -68.754 | +0.08 | +7.43 | +30.18 |
| Br10 | -68.338 | -0.34 | +6.69 | +22.35 |
| Br11 | -68.970 | +0.29 | +6.12 | -14.94 |
| Br12 | -68.660 | -0.02 | +8.97 | +45.21 |
| O1 | -125.892 | +0.54 | -2.51 | -61.01 |
| O2 | -126.084 | +0.73 | -2.20 | -91.07 |
| O3 | -126.090 | +0.73 | -1.84 | -91.29 |
| O4 | -126.281 | +0.92 | -1.53 | -89.54 |
| O5 | -126.066 | +0.71 | -1.92 | -94.87 |
| O6 | -126.076 | +0.72 | -1.88 | -72.21 |
| O7 | -126.926 | +1.57 | +1.33 | -22.53 |
| O8 | -125.840 | +0.48 | -2.64 | -67.01 |
| O9 | -126.267 | +0.91 | -2.05 | -102.98 |
| O10 | -126.075 | +0.72 | -2.26 | -100.03 |
| O11 | -125.893 | +0.54 | -2.48 | -70.96 |
| O12 | -126.084 | +0.73 | -2.18 | -83.60 |
| O13 | -125.830 | +0.47 | -2.38 | -88.55 |
| O14 | -126.904 | +1.55 | -1.38 | -45.76 |
| O15 | -125.873 | +0.52 | -2.46 | -87.93 |
| O16 | -126.067 | +0.71 | – | -97.51 |
| O17 | -122.798 | -2.56 | +20.05 | +99.83 |
| O18 | -121.865 | -3.49 | +19.63 | +108.97 |
| O19 | -122.807 | -2.55 | +20.08 | +99.49 |
| O20 | -121.860 | -3.50 | +19.60 | +108.92 |
| O21 | -125.991 | +0.63 | -2.25 | -101.97 |
| O22 | -125.892 | +0.54 | -2.17 | -45.56 |
| O23 | -126.066 | +0.71 | -2.15 | -87.89 |
| O24 | -126.061 | +0.70 | -1.99 | -71.82 |
| O25 | -125.878 | +0.52 | – | -63.21 |
| O26 | -125.882 | +0.53 | – | -66.12 |
| O27 | -126.924 | +1.57 | +1.35 | -23.82 |
| O28 | -125.898 | +0.54 | -2.45 | -44.74 |
| O29 | -126.050 | +0.69 | -2.12 | -94.36 |
| O30 | -126.059 | +0.70 | -2.09 | -99.16 |
| O31 | -125.995 | +0.64 | -2.65 | -82.22 |
| O32 | -125.897 | +0.54 | -2.60 | -56.45 |
| O33 | -125.897 | +0.54 | -2.61 | -71.81 |
| O34 | -126.909 | +1.55 | -1.27 | -41.59 |
| O35 | -126.066 | +0.71 | -2.37 | -100.15 |
| O36 | -125.876 | +0.52 | -2.39 | -47.23 |
| O37 | -122.813 | -2.54 | +20.04 | +99.07 |
| O38 | -121.852 | -3.50 | +19.61 | +109.07 |
| O39 | -122.804 | -2.55 | +20.07 | +99.68 |
| O40 | -121.869 | -3.49 | +19.64 | +109.06 |

The Madelung potentials are Ewald sums over point charges at the other nuclei. A higher one binds electrons more tightly, but it leaves out the atom's own charge and the shapes of its neighbours, so it need not follow small shifts. Their energy, E = ½ Σ qV, is -4.20 eV per atom with the Bader charges and 41.21 with the nominal ones.

## Optical properties of Ca2GaBr3O10 in polymorph S14

It is one ordered structure, in space group P1.

#### Set-up

The cell has 64 atoms, and these vectors in Å, which fix the axes x, y and z and all fractional coordinates: a₁ = (8.3728, 0.0000, 0.0004); a₂ = (-3.6366, 10.4241, -0.0006); a₃ = (-3.0341, -2.2610, 14.8797). The ground state is that of r²SCAN+rVV10 in VASP, at 600 eV on a 2×2×1 mesh, with 456 valence electrons. No Hubbard U is added. The spins are in the lowest collinear order that was found for a cell of 64 atoms, with opposed sublattices.

```
       N       E                     dE             d eps       ncg     rms          rms(c)
DAV:   1     0.647924274094E+04    0.64792E+04   -0.21946E+05  4800   0.170E+03
DAV:   2     0.441201023778E+03   -0.60380E+04   -0.58117E+04  6510   0.681E+02
DAV:   3    -0.687349038888E+03   -0.11286E+04   -0.10900E+04  8040   0.310E+02
DAV:   4    -0.774405810697E+03   -0.87057E+02   -0.81236E+02  8115   0.109E+02
DAV:   5    -0.781853762317E+03   -0.74480E+01   -0.70838E+01  8505   0.232E+01
DAV:   6    -0.782585508529E+03   -0.73175E+00   -0.71269E+00  8295   0.668E+00    0.449E+01
DAV:   7    -0.611723097108E+03    0.17086E+03   -0.40276E+01  7725   0.331E+01    0.324E+01
DAV:   8    -0.601171725335E+03    0.10551E+02   -0.82063E+01  9120   0.327E+01    0.264E+01
DAV:   9    -0.602643955789E+03   -0.14722E+01   -0.11337E+01  7440   0.978E+00    0.239E+01
DAV:  10    -0.602123996179E+03    0.51996E+00   -0.10400E+01  8040   0.141E+01    0.152E+01
DAV:  11    -0.601718402181E+03    0.40559E+00   -0.71398E+00  7200   0.769E+00    0.855E+00
DAV:  12    -0.601320143521E+03    0.39826E+00   -0.82355E-01  8595   0.375E+00    0.642E+00
DAV:  13    -0.600960721888E+03    0.35942E+00   -0.10553E+00  9000   0.346E+00    0.349E+00
DAV:  14    -0.600900259148E+03    0.60463E-01   -0.14149E-01  7515   0.127E+00    0.252E+00
DAV:  15    -0.600708433428E+03    0.19183E+00   -0.28923E-01  8220   0.322E+00    0.944E-01
DAV:  16    -0.600714389323E+03   -0.59559E-02   -0.20971E-01  7680   0.118E+00    0.105E+00
DAV:  17    -0.600653162344E+03    0.61227E-01   -0.46429E-02  7845   0.848E-01    0.941E-01
DAV:  18    -0.600629501600E+03    0.23661E-01   -0.48496E-02  8010   0.994E-01    0.126E+00
DAV:  19    -0.600621325175E+03    0.81764E-02   -0.20633E-02  7770   0.532E-01    0.956E-01
DAV:  20    -0.600609473631E+03    0.11852E-01   -0.27989E-02  8055   0.574E-01    0.533E-01
DAV:  21    -0.600609524900E+03   -0.51269E-04   -0.64307E-03  7650   0.230E-01    0.380E-01
DAV:  22    -0.600608951094E+03    0.57381E-03   -0.17539E-03  7695   0.155E-01    0.237E-01
DAV:  23    -0.600608685977E+03    0.26512E-03   -0.30169E-03  8070   0.197E-01    0.839E-02
DAV:  24    -0.600608674796E+03    0.11182E-04   -0.29449E-04  7245   0.658E-02    0.692E-02
DAV:  25    -0.600608667037E+03    0.77590E-05   -0.94985E-05  6090   0.323E-02
   1 F= -.60060867E+03 E0= -.60060867E+03  d E =-.474673E-25  mag=    -4.0000
```

Its density was then held while many empty bands were found on other meshes. ε₂ is the sum of the squared dipoles of all the vertical transitions at each energy, broadened by Gaussians of 0.1 eV, since tetrahedra need too much memory in so large a cell. This treats electrons and holes as independent, so it has no excitons, no local fields and no transitions that need a phonon. These are the optical run's main settings.

```
ENCUT = 600
NBANDS = 588
ISMEAR = 0
SIGMA = 0.1
ISPIN = 2
METAGGA = R2SCAN
LUSE_VDW = True
BPARAM = 11.95
CPARAM = 0.0093
ICHARG = 11
LOPTICS = True
OMEGAMAX = 120
NEDOS = 12001
CSHIFT = 1e-06
```

#### Convergence

On the 1×1×1 mesh VASP's real part begins with the static tensor:

```
  frequency dependent      REAL DIELECTRIC FUNCTION (independent particle, no local field effects) density-density
     E(ev)        X           Y           Z
    0.000000    2.805427    2.823519    2.752571
```

On the 2×2×1 mesh VASP's real part begins with the static tensor:

```
  frequency dependent      REAL DIELECTRIC FUNCTION (independent particle, no local field effects) density-density
     E(ev)        X           Y           Z
    0.000000    2.740438    2.745464    2.752840
```

| Mesh | Distinct points | Bands | Complete to (eV) | Least direct gap (eV) | ε₁(0) along x | Along y | Along z | Mean |
| --- | --- | --- | --- | --- | --- | --- | --- | --- |
| 1×1×1 | 1 | 600 | 24.93 | 2.095 | 2.805 | 2.823 | 2.752 | 2.794 |
| 2×2×1 | 4 | 600 | 24.87 | 2.053 | 2.740 | 2.745 | 2.753 | 2.746 |

A run is complete up to its top band's lowest level, measured from the valence top. VASP rounds the number of bands up to suit its processors, so two meshes can have unlike numbers. The finer mesh is the one used from here on. As a check, the static limit was also summed directly from the dipoles at the mesh's points, as ε = 1 + (8π e²/V) Σ w r²/ΔE, where r² is the squared dipole as a mean over x, y and z, with e² = 14.400 eV Å, V = 1298.68 Å³ and w each point's weight with its spins. That gives 2.746, against 2.746 from VASP. Up to 22 eV, where both runs are complete, this sum is 2.689 on the coarser mesh and 2.641 on the finer. The table shows how this sum and the oscillator strengths build up with the transitions' energy.

| Up to (eV) | ε₁(0) so far | Electrons' worth of strength |
| --- | --- | --- |
| 3 | 1.020 | 0.13 |
| 4 | 1.061 | 0.60 |
| 5 | 1.085 | 1.08 |
| 6 | 1.157 | 3.19 |
| 7 | 1.299 | 8.95 |
| 8 | 1.660 | 28.38 |
| 9 | 1.881 | 43.35 |
| 10 | 2.027 | 55.65 |
| 12 | 2.224 | 78.00 |
| 14 | 2.361 | 99.57 |
| 16 | 2.475 | 124.11 |
| 18 | 2.549 | 144.00 |
| 20 | 2.606 | 163.38 |
| 22 | 2.641 | 178.00 |
| 24 | 2.663 | 188.91 |
| 26 | 2.681 | 199.46 |
| 28 | 2.713 | 221.66 |
| 30 | 2.733 | 237.33 |
| all | 2.746 | 251.51 |

A complete set of bands would give about the cell's 456 electrons, so 204 are missing, all in transitions above 24.87 eV. One electron's strength at the energy ΔE adds (4π e² ħ²/mV)/ΔE² = 1.06 eV²/ΔE² to the static permittivity. So the permittivity here is too low, by at most 204 × 1.06/24.87² = 0.35, and by less as far as those transitions lie higher.

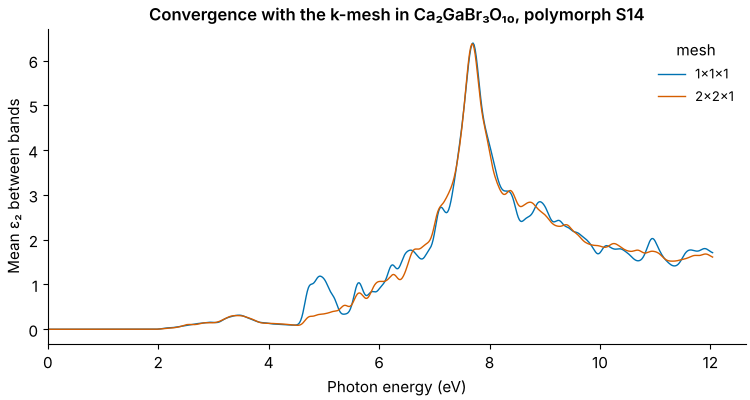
The mean ε₂ of transitions between bands on each k-mesh, as calculated, with no shift and no further smoothing.

#### The gap

The band edges were sought on the finer mesh and in a further run at the held density, at Γ and at the band edges' own points. These are VASP's levels in eV round the gap, where the edges and the least direct gap lie.

```
 spin component 2
 k-point     1 :       0.5000    0.0000    0.0000
  band No.  band energies     occupation
    229      -0.4010      1.00000
    230      -0.3509      1.00000
    231       2.2412      0.00000
    232       2.3470      0.00000
 spin component 1
 k-point     1 :       0.5000    0.0000    0.0000
  band No.  band energies     occupation
    225      -0.4295      1.00000
    226      -0.3834      1.00000
    227       1.6692      0.00000
    228       1.7057      0.00000
```

So r²SCAN+rVV10 has the valence top at (0.5, 0, 0), spin 2 and the conduction bottom at (0.5, 0, 0), spin 1, and its gap is 1.6692 − (-0.3509) = 2.020 eV. The least direct gap is 2.053 eV, at (0.5, 0, 0), spin 1.

A semilocal functional tends to make gaps too narrow, so the levels were calculated again in the hybrid HSE06. A gap needs fewer k-points than a spectrum does. It was run at 500 eV on a 2×2×1 mesh, with the band edges' own points added at no weight where the mesh lacks them. r²SCAN was run first with the same settings and no rVV10, to give the starting orbitals and a gap to compare with.

```
 spin component 1
 k-point     1 :       0.0000    0.0000    0.0000
  band No.  band energies     occupation
    225      -0.4394      1.00000
    226      -0.4167      1.00000
    227       1.6688      0.00000
    228       1.7028      0.00000
 k-point     2 :       0.5000    0.0000    0.0000
  band No.  band energies     occupation
    225      -0.4189      1.00000
    226      -0.3728      1.00000
    227       1.6687      0.00000
    228       1.7023      0.00000
 k-point     3 :       0.0000    0.5000    0.0000
  band No.  band energies     occupation
    225      -0.4654      1.00000
    226      -0.4283      1.00000
    227       1.6696      0.00000
    228       1.7015      0.00000
 k-point     4 :       0.5000    0.5000    0.0000
  band No.  band energies     occupation
    225      -0.4358      1.00000
    226      -0.4125      1.00000
    227       1.6695      0.00000
    228       1.6998      0.00000
 k-point     5 :       0.3333    0.0000    0.0000
  band No.  band energies     occupation
    225      -0.4356      1.00000
    226      -0.3887      1.00000
    227       1.6686      0.00000
    228       1.7024      0.00000
 k-point     6 :       0.0000    0.0000    0.5000
  band No.  band energies     occupation
    225      -0.4351      1.00000
    226      -0.4224      1.00000
    227       1.6688      0.00000
    228       1.7028      0.00000
 spin component 2
 k-point     1 :       0.0000    0.0000    0.0000
  band No.  band energies     occupation
    229      -0.3993      1.00000
    230      -0.3824      1.00000
    231       2.2423      0.00000
    232       2.3521      0.00000
 k-point     2 :       0.5000    0.0000    0.0000
  band No.  band energies     occupation
    229      -0.3996      1.00000
    230      -0.3446      1.00000
    231       2.2398      0.00000
    232       2.3451      0.00000
 k-point     3 :       0.0000    0.5000    0.0000
  band No.  band energies     occupation
    229      -0.3998      1.00000
    230      -0.3904      1.00000
    231       2.2408      0.00000
    232       2.3427      0.00000
 k-point     4 :       0.5000    0.5000    0.0000
  band No.  band energies     occupation
    229      -0.4123      1.00000
    230      -0.3686      1.00000
    231       2.2415      0.00000
    232       2.3560      0.00000
 k-point     5 :       0.3333    0.0000    0.0000
  band No.  band energies     occupation
    229      -0.3996      1.00000
    230      -0.3588      1.00000
    231       2.2404      0.00000
    232       2.3468      0.00000
 k-point     6 :       0.0000    0.0000    0.5000
  band No.  band energies     occupation
    229      -0.3977      1.00000
    230      -0.3735      1.00000
    231       2.2417      0.00000
    232       2.3525      0.00000
```

Its gap is 1.6686 − (-0.3446) = 2.013 eV, and its least direct gap among these few points 2.042 eV. The hybrid then took these settings and cycles.

```
ENCUT = 500
NBANDS = 256
ISPIN = 2
GGA = PE
LHFCALC = True
HFSCREEN = 0.20787
PRECFOCK = Fast
```

```
       N       E                     dE             d eps       ncg     rms          rms(c)
DAV:   1    -0.454905312772E+03   -0.45491E+03   -0.58857E+00 10304   0.158E+01    0.421E+00
DAV:   2    -0.455033237115E+03   -0.12792E+00   -0.94890E-01  8976   0.392E+00    0.371E+00
DAV:   3    -0.455041917992E+03   -0.86809E-02   -0.81597E-02 10352   0.107E+00    0.320E+00
DAV:   4    -0.455040737960E+03    0.11800E-02   -0.67761E-03  7936   0.402E-01    0.252E+00
DAV:   5    -0.455040200423E+03    0.53754E-03   -0.45750E-03  6144   0.280E-01    0.192E+00
DAV:   6    -0.455040266569E+03   -0.66146E-04   -0.19565E-03  4784   0.197E-01    0.149E+00
DAV:   7    -0.455040328589E+03   -0.62020E-04   -0.84628E-04  3664   0.172E-01
   1 F= -.45504033E+03 E0= -.45504033E+03  d E =-.681795E-35  mag=    -4.0000
```

These are its levels at every point that was run.

```
 spin component 1
 k-point     1 :       0.0000    0.0000    0.0000
  band No.  band energies     occupation
    225      -0.9698      1.00000
    226      -0.9334      1.00000
    227       2.4082      0.00000
    228       2.4510      0.00000
 k-point     2 :       0.5000    0.0000    0.0000
  band No.  band energies     occupation
    225      -0.9514      1.00000
    226      -0.9286      1.00000
    227       2.4082      0.00000
    228       2.4501      0.00000
 k-point     3 :       0.0000    0.5000    0.0000
  band No.  band energies     occupation
    225      -1.0331      1.00000
    226      -1.0155      1.00000
    227       2.4109      0.00000
    228       2.4479      0.00000
 k-point     4 :       0.5000    0.5000    0.0000
  band No.  band energies     occupation
    225      -0.9851      1.00000
    226      -0.9754      1.00000
    227       2.4102      0.00000
    228       2.4458      0.00000
 k-point     5 :       0.3333    0.0000    0.0000
  band No.  band energies     occupation
    225      -0.9712      1.00000
    226      -0.9680      1.00000
    227       2.4081      0.00000
    228       2.4502      0.00000
 k-point     6 :       0.0000    0.0000    0.5000
  band No.  band energies     occupation
    225      -0.9696      1.00000
    226      -0.9332      1.00000
    227       2.4082      0.00000
    228       2.4509      0.00000
 spin component 2
 k-point     1 :       0.0000    0.0000    0.0000
  band No.  band energies     occupation
    229      -0.9674      1.00000
    230      -0.9266      1.00000
    231       3.0081      0.00000
    232       3.1203      0.00000
 k-point     2 :       0.5000    0.0000    0.0000
  band No.  band energies     occupation
    229      -0.9466      1.00000
    230      -0.9263      1.00000
    231       3.0044      0.00000
    232       3.1089      0.00000
 k-point     3 :       0.0000    0.5000    0.0000
  band No.  band energies     occupation
    229      -1.0304      1.00000
    230      -1.0142      1.00000
    231       3.0060      0.00000
    232       3.1058      0.00000
 k-point     4 :       0.5000    0.5000    0.0000
  band No.  band energies     occupation
    229      -0.9773      1.00000
    230      -0.9670      1.00000
    231       3.0071      0.00000
    232       3.1261      0.00000
 k-point     5 :       0.3333    0.0000    0.0000
  band No.  band energies     occupation
    229      -0.9713      1.00000
    230      -0.9598      1.00000
    231       3.0053      0.00000
    232       3.1115      0.00000
 k-point     6 :       0.0000    0.0000    0.5000
  band No.  band energies     occupation
    229      -0.9672      1.00000
    230      -0.9254      1.00000
    231       3.0074      0.00000
    232       3.1210      0.00000
```

The valence top lies at (0, 0, 0.5) in spin 2 and the conduction bottom at (0.333, 0, 0) in spin 1, so the gap is 2.4081 − (-0.9254) = 3.333 eV. Among these points the least direct gap is 3.337 eV, at (0.5, 0, 0). At the same settings the hybrid thus changes the gap by +1.320 eV. Those settings, with no rVV10, a lower cutoff and fewer points, take the gap from r²SCAN+rVV10's 2.020 to 2.013 eV, which no error bar here covers. Against the gap of the spectrum's own bands, HSE06's lies 3.3335 − 2.0201 = 1.3134 eV higher. Moving all their empty levels up by that puts their least direct gap at 2.053 + 1.313 = 3.37 eV.

These are the gaps within each spin, from the levels of those two runs.

| Spin | r²SCAN (eV) | HSE06 (eV) | Change |
| --- | --- | --- | --- |
| 1 | 2.041 | 3.337 | +1.296 |
| 2 | 2.584 | 3.930 | +1.346 |

For an error bar both were run again on a 2×1×1 mesh. First r²SCAN, then HSE06:

```
 spin component 2
 k-point     2 :       0.5000    0.0000    0.0000
  band No.  band energies     occupation
    229      -0.3985      1.00000
    230      -0.3432      1.00000
    231       2.2392      0.00000
    232       2.3445      0.00000
 spin component 1
 k-point     3 :       0.3333    0.0000    0.0000
  band No.  band energies     occupation
    225      -0.4342      1.00000
    226      -0.3869      1.00000
    227       1.6677      0.00000
    228       1.7009      0.00000
```

```
 spin component 2
 k-point     4 :       0.0000    0.0000    0.5000
  band No.  band energies     occupation
    229      -0.9697      1.00000
    230      -0.9258      1.00000
    231       3.0072      0.00000
    232       3.1207      0.00000
 spin component 1
 k-point     3 :       0.3333    0.0000    0.0000
  band No.  band energies     occupation
    225      -0.9718      1.00000
    226      -0.9687      1.00000
    227       2.4077      0.00000
    228       2.4493      0.00000
```

Here the gaps are 1.6677 − (-0.3432) = 2.011 eV and 2.4077 − (-0.9258) = 3.333 eV, so the hybrid's change is +1.323 eV. HSE06's gaps on the two meshes differ by |3.3335 − 3.3335| = 0.0000 eV.

Heavy atoms' orbitals make up part of the band edges, so r²SCAN was also run with spinors and spin–orbit coupling, self-consistently on a 2×1×1 mesh with the band edges' own points added, and with the spins along z. These are the edges without the coupling, and then with it, where each level holds one electron.

```
 spin component 2
 k-point     2 :       0.5000    0.0000    0.0000
  band No.  band energies     occupation
    229      -0.3986      1.00000
    230      -0.3432      1.00000
    231       2.2393      0.00000
    232       2.3446      0.00000
 spin component 1
 k-point     3 :       0.3333    0.0000    0.0000
  band No.  band energies     occupation
    225      -0.4342      1.00000
    226      -0.3869      1.00000
    227       1.6678      0.00000
    228       1.7010      0.00000
```

```
 k-point     2 :       0.5000    0.0000    0.0000
  band No.  band energies     occupation
    453      -0.3767      1.00000
    454      -0.3661      1.00000
    455      -0.3514      1.00000
    456      -0.3257      1.00000
    457       1.6670      0.00000
    458       1.6995      0.00000
    459       1.7680      0.00000
    460       1.7966      0.00000
 k-point     3 :       0.3333    0.0000    0.0000
  band No.  band energies     occupation
    453      -0.4043      1.00000
    454      -0.3713      1.00000
    455      -0.3595      1.00000
    456      -0.3397      1.00000
    457       1.6666      0.00000
    458       1.6997      0.00000
    459       1.7674      0.00000
    460       1.7954      0.00000
```

The gap goes from 1.6678 − (-0.3432) = 2.011 eV to 1.6666 − (-0.3257) = 1.992 eV, a change of -0.019 eV. Added to HSE06's gap, that gives 3.31 eV. The spectrum below leaves the coupling out.

#### Which transitions are allowed

A transition's oscillator strength along an axis is f = ΔE |r|² / (ħ²/2m), with r the dipole between its two states, read from VASP's file WAVEDER. It is added up over degenerate levels, for one spin. ħ²/2m is 3.810 eV Å². Here and below, physical constants are CODATA's. V1 is the highest filled band and C1 the lowest empty one. Here a transition counts as allowed if f reaches 0.05 along some axis, as forbidden if it stays under 0.001, and as weak in between. These are the lowest at the points of the further run, among those from at most the 11 highest filled bands to at most the 7 lowest empty ones, with r²SCAN+rVV10's own energies.

At (0.5, 0, 0):

| ΔE (eV) | Spin | From | To | r² along x, y, z (Å²) | f along x | f along y | f along z | Kind |
| --- | --- | --- | --- | --- | --- | --- | --- | --- |
| 2.053 | 1 | V1 (O p 51% and Br p 46%) | C1 (O p 96%) | 0.0000, 0.0009, 0.0002 | 0.0000 | 0.0005 | 0.0001 | forbidden |
| 2.089 | 1 | V1 (O p 51% and Br p 46%) | C2 (O p 96%) | 0.0004, 0.0000, 0.0024 | 0.0002 | 0.0000 | 0.0013 | weak |
| 2.099 | 1 | V2 (Br p 59% and O p 38%) | C1 (O p 96%) | 0.0001, 0.0031, 0.0002 | 0.0000 | 0.0017 | 0.0001 | weak |
| 2.135 | 1 | V2 (Br p 59% and O p 38%) | C2 (O p 96%) | 0.0000, 0.0013, 0.0019 | 0.0000 | 0.0008 | 0.0011 | weak |
| 2.142 | 1 | V3 (O p 84% and Br p 14%) | C1 (O p 96%) | 0.0003, 0.0001, 0.0001 | 0.0002 | 0.0001 | 0.0001 | forbidden |
| 2.154 | 1 | V1 (O p 51% and Br p 46%) | C3 (O p 96%) | 0.0000, 0.0000, 0.0000 | 0.0000 | 0.0000 | 0.0000 | forbidden |
| 2.175 | 1 | V4 (O p 76% and Br p 21%) | C1 (O p 96%) | 0.0013, 0.0000, 0.0001 | 0.0007 | 0.0000 | 0.0001 | forbidden |
| 2.179 | 1 | V3 (O p 84% and Br p 14%) | C2 (O p 96%) | 0.0000, 0.0001, 0.0000 | 0.0000 | 0.0001 | 0.0000 | forbidden |
| 2.184 | 1 | V1 (O p 51% and Br p 46%) | C4 (O p 97%) | 0.0008, 0.0002, 0.0001 | 0.0005 | 0.0001 | 0.0000 | forbidden |
| 2.200 | 1 | V2 (Br p 59% and O p 38%) | C3 (O p 96%) | 0.0003, 0.0000, 0.0000 | 0.0002 | 0.0000 | 0.0000 | forbidden |
| 2.211 | 1 | V4 (O p 76% and Br p 21%) | C2 (O p 96%) | 0.0003, 0.0001, 0.0013 | 0.0002 | 0.0000 | 0.0008 | forbidden |
| 2.218 | 1 | V5 (O p 81% and Br p 17%) | C1 (O p 96%) | 0.0002, 0.0000, 0.0000 | 0.0001 | 0.0000 | 0.0000 | forbidden |

At (0.333, 0, 0):

| ΔE (eV) | Spin | From | To | r² along x, y, z (Å²) | f along x | f along y | f along z | Kind |
| --- | --- | --- | --- | --- | --- | --- | --- | --- |
| 2.068 | 1 | V1 (O p 52% and Br p 44%) | C1 (O p 96%) | 0.0003, 0.0008, 0.0008 | 0.0002 | 0.0004 | 0.0004 | forbidden |
| 2.105 | 1 | V1 (O p 52% and Br p 44%) | C2 (O p 96%) | 0.0006, 0.0003, 0.0040 | 0.0004 | 0.0002 | 0.0022 | weak |
| 2.115 | 1 | V2 (Br p 51% and O p 46%) | C1 (O p 96%) | 0.0000, 0.0025, 0.0003 | 0.0000 | 0.0014 | 0.0001 | weak |
| 2.143 | 1 | V3 (O p 82% and Br p 16%) | C1 (O p 96%) | 0.0001, 0.0001, 0.0002 | 0.0000 | 0.0001 | 0.0001 | forbidden |
| 2.151 | 1 | V2 (Br p 51% and O p 46%) | C2 (O p 96%) | 0.0001, 0.0011, 0.0019 | 0.0001 | 0.0006 | 0.0011 | weak |
| 2.169 | 1 | V1 (O p 52% and Br p 44%) | C3 (O p 96%) | 0.0001, 0.0003, 0.0001 | 0.0001 | 0.0002 | 0.0001 | forbidden |
| 2.177 | 1 | V4 (O p 78% and Br p 19%) | C1 (O p 96%) | 0.0010, 0.0004, 0.0004 | 0.0006 | 0.0002 | 0.0002 | forbidden |
| 2.179 | 1 | V3 (O p 82% and Br p 16%) | C2 (O p 96%) | 0.0002, 0.0001, 0.0001 | 0.0001 | 0.0000 | 0.0001 | forbidden |
| 2.199 | 1 | V1 (O p 52% and Br p 44%) | C4 (O p 97%) | 0.0007, 0.0006, 0.0002 | 0.0004 | 0.0004 | 0.0001 | forbidden |
| 2.213 | 1 | V4 (O p 78% and Br p 19%) | C2 (O p 96%) | 0.0007, 0.0001, 0.0015 | 0.0004 | 0.0001 | 0.0009 | forbidden |
| 2.216 | 1 | V2 (Br p 51% and O p 46%) | C3 (O p 96%) | 0.0008, 0.0003, 0.0000 | 0.0004 | 0.0002 | 0.0000 | forbidden |
| 2.219 | 1 | V5 (O p 84% and Br p 14%) | C1 (O p 96%) | 0.0001, 0.0001, 0.0000 | 0.0000 | 0.0000 | 0.0000 | forbidden |

At (0, 0, 0.5):

| ΔE (eV) | Spin | From | To | r² along x, y, z (Å²) | f along x | f along y | f along z | Kind |
| --- | --- | --- | --- | --- | --- | --- | --- | --- |
| 2.101 | 1 | V1 (Br p 54% and O p 44%) | C1 (O p 96%) | 0.0003, 0.0000, 0.0002 | 0.0002 | 0.0000 | 0.0001 | forbidden |
| 2.114 | 1 | V2 (O p 55% and Br p 42%) | C1 (O p 96%) | 0.0004, 0.0023, 0.0045 | 0.0002 | 0.0013 | 0.0025 | weak |
| 2.138 | 1 | V1 (Br p 54% and O p 44%) | C2 (O p 96%) | 0.0042, 0.0023, 0.0002 | 0.0024 | 0.0013 | 0.0001 | weak |
| 2.141 | 1 | V3 (O p 66% and Br p 31%) | C1 (O p 96%) | 0.0002, 0.0000, 0.0036 | 0.0001 | 0.0000 | 0.0020 | weak |
| 2.151 | 1 | V2 (O p 55% and Br p 42%) | C2 (O p 96%) | 0.0001, 0.0004, 0.0003 | 0.0001 | 0.0002 | 0.0001 | forbidden |
| 2.177 | 1 | V4 (O p 75% and Br p 22%) | C1 (O p 96%) | 0.0000, 0.0009, 0.0000 | 0.0000 | 0.0005 | 0.0000 | forbidden |
| 2.178 | 1 | V3 (O p 66% and Br p 31%) | C2 (O p 96%) | 0.0002, 0.0000, 0.0024 | 0.0001 | 0.0000 | 0.0014 | weak |
| 2.199 | 1 | V1 (Br p 54% and O p 44%) | C3 (O p 96%) | 0.0000, 0.0000, 0.0003 | 0.0000 | 0.0000 | 0.0002 | forbidden |
| 2.203 | 1 | V5 (O p 77% and Br p 21%) | C1 (O p 96%) | 0.0000, 0.0001, 0.0000 | 0.0000 | 0.0001 | 0.0000 | forbidden |
| 2.212 | 1 | V2 (O p 55% and Br p 42%) | C3 (O p 96%) | 0.0000, 0.0002, 0.0002 | 0.0000 | 0.0001 | 0.0001 | forbidden |
| 2.214 | 1 | V4 (O p 75% and Br p 22%) | C2 (O p 96%) | 0.0002, 0.0005, 0.0059 | 0.0001 | 0.0003 | 0.0034 | weak |
| 2.228 | 1 | V1 (Br p 54% and O p 44%) | C4 (O p 97%) | 0.0004, 0.0006, 0.0000 | 0.0003 | 0.0003 | 0.0000 | forbidden |

At Γ:

| ΔE (eV) | Spin | From | To | r² along x, y, z (Å²) | f along x | f along y | f along z | Kind |
| --- | --- | --- | --- | --- | --- | --- | --- | --- |
| 2.095 | 1 | V1 (Br p 50% and O p 47%) | C1 (O p 96%) | 0.0007, 0.0000, 0.0010 | 0.0004 | 0.0000 | 0.0005 | forbidden |
| 2.121 | 1 | V2 (Br p 53% and O p 44%) | C1 (O p 96%) | 0.0004, 0.0018, 0.0043 | 0.0002 | 0.0010 | 0.0024 | weak |
| 2.132 | 1 | V1 (Br p 50% and O p 47%) | C2 (O p 96%) | 0.0021, 0.0021, 0.0091 | 0.0012 | 0.0012 | 0.0051 | weak |
| 2.150 | 1 | V3 (O p 78% and Br p 19%) | C1 (O p 96%) | 0.0006, 0.0001, 0.0005 | 0.0004 | 0.0001 | 0.0003 | forbidden |
| 2.158 | 1 | V2 (Br p 53% and O p 44%) | C2 (O p 96%) | 0.0001, 0.0001, 0.0014 | 0.0001 | 0.0000 | 0.0008 | forbidden |
| 2.175 | 1 | V4 (O p 77% and Br p 20%) | C1 (O p 96%) | 0.0000, 0.0004, 0.0004 | 0.0000 | 0.0002 | 0.0002 | forbidden |
| 2.187 | 1 | V3 (O p 78% and Br p 19%) | C2 (O p 96%) | 0.0003, 0.0000, 0.0002 | 0.0002 | 0.0000 | 0.0001 | forbidden |
| 2.194 | 1 | V1 (Br p 50% and O p 47%) | C3 (O p 96%) | 0.0001, 0.0008, 0.0000 | 0.0001 | 0.0005 | 0.0000 | forbidden |
| 2.195 | 1 | V5 (O p 69% and Br p 29%) | C1 (O p 96%) | 0.0001, 0.0019, 0.0004 | 0.0001 | 0.0011 | 0.0002 | weak |
| 2.212 | 1 | V4 (O p 77% and Br p 20%) | C2 (O p 96%) | 0.0006, 0.0002, 0.0013 | 0.0004 | 0.0001 | 0.0008 | forbidden |
| 2.219 | 1 | V2 (Br p 53% and O p 44%) | C3 (O p 96%) | 0.0001, 0.0000, 0.0001 | 0.0000 | 0.0000 | 0.0001 | forbidden |
| 2.223 | 1 | V1 (Br p 50% and O p 47%) | C4 (O p 97%) | 0.0001, 0.0003, 0.0006 | 0.0000 | 0.0002 | 0.0003 | forbidden |

The lowest transition, at (0.5, 0, 0), goes from O p 51% and Br p 46% to O p 96%. It is forbidden. None of the transitions listed is allowed.

#### The spectrum

These are rows of VASP's imaginary part, every 0.1 eV and then every 0.5, on the 2×2×1 mesh, from just under the gap, before any shift.

```
  frequency dependent IMAGINARY DIELECTRIC FUNCTION (independent particle, no local field effects) density-density
     E(ev)      X         Y         Z
    1.800000    0.000000    0.000002    0.000001
    1.900000    0.000049    0.000170    0.000178
    2.000000    0.001453    0.003312    0.004857
    2.100000    0.008809    0.013063    0.024160
    2.200000    0.019595    0.021424    0.034567
    2.300000    0.030626    0.036605    0.042326
    2.400000    0.050866    0.067905    0.066091
    2.500000    0.088347    0.113707    0.096663
    2.600000    0.103011    0.104683    0.109198
    2.700000    0.112564    0.104760    0.114217
    2.800000    0.150304    0.147895    0.113430
    2.900000    0.166362    0.149623    0.124018
    3.000000    0.153486    0.140044    0.146297
    3.100000    0.174456    0.169245    0.172609
    3.200000    0.238834    0.224542    0.227897
    3.300000    0.307584    0.262829    0.292750
    3.400000    0.309370    0.280510    0.328889
    3.500000    0.266017    0.294224    0.340149
    3.600000    0.230555    0.251864    0.327002
    3.700000    0.185581    0.180407    0.312085
    3.800000    0.117958    0.125346    0.270385
    3.900000    0.092829    0.091551    0.227312
    4.000000    0.080405    0.078189    0.238373
    4.100000    0.074713    0.069302    0.238704
    4.200000    0.065619    0.063460    0.229801
    4.300000    0.055521    0.058365    0.223562
    4.400000    0.045687    0.048676    0.207067
    4.500000    0.038168    0.043554    0.185465
    4.600000    0.047951    0.127197    0.179701
    4.700000    0.118475    0.415340    0.225221
    4.800000    0.275062    0.373347    0.218800
    4.900000    0.490447    0.210135    0.266956
    5.000000    0.420353    0.234911    0.380675
    5.100000    0.375969    0.166421    0.613842
    5.200000    0.397602    0.090488    0.747244
    5.300000    0.557667    0.107904    0.733176
    5.400000    0.637399    0.185550    0.743844
    5.500000    0.577807    0.348587    0.669238
    5.600000    0.630016    0.763111    0.936546
    5.700000    0.562626    0.928222    0.798975
    5.800000    0.589466    0.951317    0.612722
    5.900000    0.875491    1.204353    0.778178
    6.000000    0.948618    1.103094    1.121996
    6.100000    0.913178    0.871449    1.409918
    6.200000    1.147371    1.082064    1.279868
    6.300000    1.208210    1.226138    1.148757
    6.400000    1.032442    1.219671    1.105367
    6.500000    1.228907    1.454144    1.453627
    6.600000    1.631794    1.600041    1.970593
    6.700000    1.714591    1.678728    1.966108
    6.800000    1.777504    1.906633    1.850888
    6.900000    1.889665    1.962482    2.001793
    7.000000    2.098707    2.452273    2.385435
    7.100000    2.419337    2.972516    2.800694
    7.200000    2.756943    3.129128    2.812507
    7.300000    3.116090    3.268295    3.008025
    7.400000    3.713338    3.818262    3.389836
    7.500000    4.399781    4.754792    4.422103
    7.600000    5.519978    6.328792    5.425156
    7.700000    6.549509    7.023506    5.456868
    7.800000    5.708993    5.965616    4.772171
    7.900000    4.442511    5.207312    4.153428
    8.000000    3.853044    4.182841    3.858774
    8.100000    3.409730    3.310847    3.493881
    8.200000    3.373523    2.852985    3.060961
    8.300000    3.327528    3.011145    2.733435
    8.400000    3.312890    3.073767    2.841834
    8.500000    3.087228    2.699501    2.689966
    8.600000    3.050311    2.675339    2.522267
    8.700000    2.933033    2.878870    2.672610
    8.800000    2.852113    2.835614    2.706897
    8.900000    2.943861    2.525810    2.528857
    9.000000    2.827494    2.316341    2.541767
    9.100000    2.641563    2.112948    2.456662
    9.200000    2.658600    2.038621    2.252252
    9.300000    2.596124    2.033362    2.291789
    9.400000    2.504175    2.147262    2.353242
    9.500000    2.416731    2.156042    2.074297
    9.600000    2.349086    2.083710    1.876066
    9.700000    2.113032    1.974345    1.838163
    9.800000    1.940578    1.846074    1.913617
    9.900000    1.926785    1.792377    1.905216
   10.000000    1.815989    1.854921    1.902129
   10.100000    1.734988    1.888940    1.871729
   10.200000    1.754759    1.914269    1.994553
   10.300000    1.867146    1.719327    2.096633
   10.400000    1.929270    1.504136    2.034308
   10.500000    1.922267    1.549239    1.795381
   10.600000    1.944435    1.605142    1.694636
   10.700000    1.927950    1.746964    1.616915
   10.800000    1.725869    1.833595    1.544916
   10.900000    1.748316    1.787500    1.645859
   11.000000    1.684694    1.713100    1.804932
   11.100000    1.515499    1.660549    1.795319
   11.200000    1.444494    1.524330    1.677402
   11.300000    1.409865    1.468857    1.689627
   11.400000    1.384438    1.491050    1.711929
   11.500000    1.469686    1.531459    1.674516
   11.600000    1.566563    1.529202    1.709865
   11.700000    1.667949    1.506235    1.764501
   11.800000    1.644248    1.539846    1.762099
   11.900000    1.566388    1.650781    1.816191
   12.000000    1.481277    1.618093    1.813722
   12.500000    1.279137    1.378827    1.535003
   13.000000    1.197461    1.558220    1.485964
   13.500000    1.258076    1.270503    1.455761
   14.000000    1.204331    1.248740    1.263069
   14.500000    1.051077    1.114108    1.139869
   15.000000    1.093438    1.153145    0.967356
   15.500000    2.708620    2.253402    2.437739
   16.000000    1.182325    1.145350    0.994934
   16.500000    1.085370    1.035219    0.902946
   17.000000    1.044890    1.044877    0.824023
   17.500000    0.948016    0.992132    0.827593
   18.000000    0.965763    0.923355    0.834645
   18.500000    0.904235    0.861680    0.774975
   19.000000    0.966112    0.974965    0.775007
   19.500000    0.893406    0.857387    0.707139
   20.000000    0.773629    0.799821    0.657108
   20.500000    0.684676    0.726658    0.589976
   21.000000    0.565420    0.579144    0.506383
   21.500000    0.510053    0.515013    0.493587
   22.000000    0.470964    0.476788    0.446532
   22.500000    0.401938    0.431980    0.408630
   23.000000    0.416216    0.394763    0.412468
   23.500000    0.366318    0.347646    0.384650
```

Every transition under 30 eV was moved up by the 1.313 eV that brings the gap to HSE06's, with its dipole kept, and ε₁ was found again. That takes the mean static permittivity from 2.75 to 2.53, with principal values from 2.48 to 2.57.

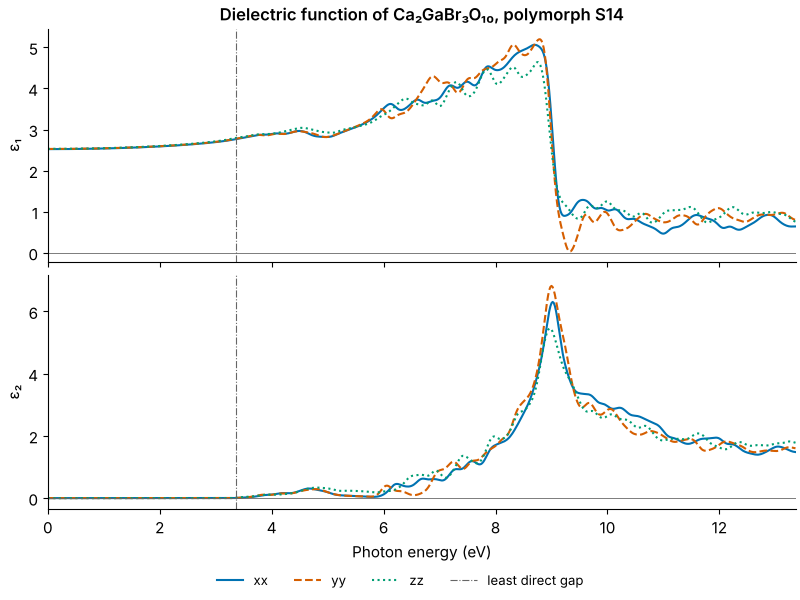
The real (top) and imaginary (bottom) diagonal parts of the dielectric tensor from independent transitions in r²SCAN+rVV10, moved up by 1.31 eV to HSE06's gap, smoothed by 0.05 eV.

The table gives the tensor that results, in the axes above, each value as a mean over 0.02 eV. The complex index is n + ik = √ε, the absorption coefficient is α = 4πk/λ, and the reflectance face on is |(√ε − 1)/(√ε + 1)|². In the table n, k and α are those of the mean of the tensor's diagonal, and R is the mean over its three principal polarisations.

| Energy (eV) | ε₁ xx | ε₁ yy | ε₁ zz | ε₁ xy | ε₁ xz | ε₁ yz | ε₂ xx | ε₂ yy | ε₂ zz | ε₂ xy | ε₂ xz | ε₂ yz | n | k | α (1/µm) | R (%) |
| --- | --- | --- | --- | --- | --- | --- | --- | --- | --- | --- | --- | --- | --- | --- | --- | --- |
| 0.0 | 2.52 | 2.53 | 2.53 | -0.05 | 0.00 | 0.00 | 0.00 | 0.00 | 0.00 | 0.00 | 0.00 | 0.00 | 1.589 | 0.000 | 0.00 | 5.2 |
| 0.5 | 2.53 | 2.53 | 2.53 | -0.05 | 0.00 | 0.00 | 0.00 | 0.00 | 0.00 | 0.00 | 0.00 | 0.00 | 1.591 | 0.000 | 0.00 | 5.2 |
| 1.0 | 2.54 | 2.54 | 2.54 | -0.05 | 0.00 | 0.00 | 0.00 | 0.00 | 0.00 | 0.00 | 0.00 | 0.00 | 1.594 | 0.000 | 0.00 | 5.2 |
| 1.5 | 2.56 | 2.56 | 2.57 | -0.05 | 0.00 | 0.00 | 0.00 | 0.00 | 0.00 | 0.00 | 0.00 | 0.00 | 1.601 | 0.000 | 0.00 | 5.3 |
| 2.0 | 2.59 | 2.59 | 2.60 | -0.05 | 0.00 | 0.00 | 0.00 | 0.00 | 0.00 | 0.00 | 0.00 | 0.00 | 1.610 | 0.000 | 0.00 | 5.5 |
| 2.4 | 2.62 | 2.63 | 2.63 | -0.05 | 0.00 | 0.00 | 0.00 | 0.00 | 0.00 | 0.00 | 0.00 | 0.00 | 1.621 | 0.000 | 0.00 | 5.6 |
| 2.5 | 2.63 | 2.64 | 2.64 | -0.06 | 0.00 | 0.00 | 0.00 | 0.00 | 0.00 | 0.00 | 0.00 | 0.00 | 1.624 | 0.000 | 0.00 | 5.7 |
| 2.6 | 2.64 | 2.65 | 2.66 | -0.06 | 0.00 | 0.00 | 0.00 | 0.00 | 0.00 | 0.00 | 0.00 | 0.00 | 1.627 | 0.000 | 0.00 | 5.7 |
| 2.7 | 2.65 | 2.66 | 2.67 | -0.06 | 0.00 | 0.00 | 0.00 | 0.00 | 0.00 | 0.00 | 0.00 | 0.00 | 1.631 | 0.000 | 0.00 | 5.8 |
| 2.8 | 2.67 | 2.67 | 2.68 | -0.06 | 0.00 | 0.00 | 0.00 | 0.00 | 0.00 | 0.00 | 0.00 | 0.00 | 1.635 | 0.000 | 0.00 | 5.8 |
| 2.9 | 2.68 | 2.68 | 2.70 | -0.06 | 0.00 | 0.00 | 0.00 | 0.00 | 0.00 | 0.00 | 0.00 | 0.00 | 1.639 | 0.000 | 0.00 | 5.9 |
| 3.0 | 2.69 | 2.70 | 2.71 | -0.06 | 0.00 | 0.00 | 0.00 | 0.00 | 0.00 | 0.00 | 0.00 | 0.00 | 1.644 | 0.000 | 0.00 | 5.9 |
| 3.1 | 2.71 | 2.72 | 2.73 | -0.06 | 0.00 | 0.00 | 0.00 | 0.00 | 0.00 | 0.00 | 0.00 | 0.00 | 1.649 | 0.000 | 0.00 | 6.0 |
| 3.2 | 2.73 | 2.74 | 2.75 | -0.06 | 0.00 | -0.01 | 0.00 | 0.00 | 0.00 | 0.00 | 0.00 | 0.00 | 1.655 | 0.000 | 0.00 | 6.1 |
| 3.3 | 2.75 | 2.76 | 2.78 | -0.07 | 0.00 | -0.01 | 0.00 | 0.00 | 0.00 | 0.00 | 0.00 | 0.00 | 1.662 | 0.000 | 0.00 | 6.2 |
| 3.4 | 2.78 | 2.78 | 2.81 | -0.07 | 0.00 | -0.01 | 0.01 | 0.01 | 0.02 | 0.00 | 0.00 | -0.01 | 1.670 | 0.004 | 0.14 | 6.3 |
| 3.5 | 2.80 | 2.81 | 2.82 | -0.07 | 0.00 | -0.01 | 0.02 | 0.02 | 0.03 | 0.00 | 0.00 | -0.01 | 1.676 | 0.007 | 0.26 | 6.4 |
| 3.6 | 2.83 | 2.84 | 2.84 | -0.07 | 0.01 | -0.01 | 0.03 | 0.03 | 0.04 | 0.00 | 0.00 | -0.01 | 1.684 | 0.010 | 0.38 | 6.5 |
| 3.7 | 2.86 | 2.87 | 2.87 | -0.08 | 0.02 | -0.01 | 0.05 | 0.06 | 0.06 | -0.01 | 0.01 | -0.03 | 1.693 | 0.017 | 0.63 | 6.6 |
| 3.8 | 2.88 | 2.87 | 2.89 | -0.08 | 0.01 | 0.01 | 0.08 | 0.11 | 0.09 | -0.02 | 0.03 | -0.05 | 1.697 | 0.028 | 1.08 | 6.7 |
| 3.9 | 2.87 | 2.85 | 2.89 | -0.07 | -0.02 | 0.04 | 0.10 | 0.11 | 0.11 | -0.03 | 0.03 | -0.03 | 1.694 | 0.031 | 1.24 | 6.7 |
| 4.0 | 2.89 | 2.88 | 2.89 | -0.06 | -0.03 | 0.05 | 0.11 | 0.10 | 0.11 | -0.03 | 0.01 | 0.00 | 1.700 | 0.032 | 1.29 | 6.7 |
| 4.1 | 2.91 | 2.90 | 2.91 | -0.06 | -0.02 | 0.04 | 0.14 | 0.14 | 0.11 | -0.02 | -0.02 | 0.02 | 1.706 | 0.039 | 1.63 | 6.8 |
| 4.2 | 2.90 | 2.88 | 2.94 | -0.07 | 0.01 | 0.02 | 0.17 | 0.15 | 0.12 | -0.01 | -0.01 | 0.03 | 1.706 | 0.043 | 1.83 | 6.8 |
| 4.3 | 2.90 | 2.91 | 2.98 | -0.08 | 0.00 | 0.01 | 0.15 | 0.14 | 0.14 | -0.03 | 0.01 | 0.02 | 1.712 | 0.042 | 1.85 | 6.9 |
| 4.4 | 2.95 | 2.95 | 3.01 | -0.07 | -0.01 | 0.00 | 0.17 | 0.16 | 0.17 | -0.04 | 0.01 | 0.02 | 1.724 | 0.049 | 2.17 | 7.1 |
| 4.5 | 2.97 | 2.96 | 3.04 | -0.05 | -0.02 | 0.00 | 0.23 | 0.22 | 0.22 | -0.04 | -0.02 | 0.01 | 1.731 | 0.064 | 2.93 | 7.2 |
| 4.6 | 2.94 | 2.94 | 3.04 | -0.04 | 0.00 | 0.01 | 0.30 | 0.26 | 0.28 | -0.02 | -0.02 | 0.02 | 1.727 | 0.081 | 3.78 | 7.2 |
| 4.7 | 2.87 | 2.92 | 3.01 | -0.05 | 0.02 | 0.00 | 0.31 | 0.28 | 0.32 | -0.03 | -0.02 | 0.02 | 1.714 | 0.089 | 4.24 | 7.0 |
| 4.8 | 2.83 | 2.88 | 2.97 | -0.04 | 0.02 | 0.00 | 0.27 | 0.30 | 0.34 | -0.03 | -0.01 | 0.03 | 1.703 | 0.089 | 4.33 | 6.9 |
| 4.9 | 2.82 | 2.82 | 2.94 | -0.03 | 0.03 | -0.02 | 0.24 | 0.26 | 0.33 | -0.02 | 0.00 | 0.03 | 1.693 | 0.081 | 4.04 | 6.7 |
| 5.0 | 2.81 | 2.82 | 2.93 | -0.04 | 0.02 | -0.03 | 0.20 | 0.19 | 0.31 | -0.01 | 0.02 | 0.02 | 1.690 | 0.069 | 3.49 | 6.6 |
| 5.1 | 2.84 | 2.85 | 2.91 | -0.04 | 0.01 | -0.03 | 0.12 | 0.13 | 0.28 | -0.01 | 0.02 | 0.00 | 1.694 | 0.053 | 2.71 | 6.7 |
| 5.2 | 2.90 | 2.91 | 2.96 | -0.04 | 0.00 | -0.02 | 0.09 | 0.10 | 0.23 | 0.00 | 0.02 | -0.01 | 1.710 | 0.041 | 2.15 | 6.9 |
| 5.3 | 2.96 | 2.96 | 3.01 | -0.05 | -0.01 | -0.01 | 0.08 | 0.08 | 0.24 | 0.00 | 0.02 | -0.01 | 1.725 | 0.039 | 2.07 | 7.1 |
| 5.4 | 3.01 | 3.01 | 3.03 | -0.05 | -0.01 | 0.00 | 0.08 | 0.07 | 0.24 | 0.00 | 0.01 | -0.01 | 1.737 | 0.037 | 2.02 | 7.3 |
| 5.5 | 3.05 | 3.07 | 3.06 | -0.06 | -0.01 | 0.00 | 0.07 | 0.06 | 0.23 | 0.00 | 0.00 | -0.01 | 1.750 | 0.034 | 1.90 | 7.5 |
| 5.6 | 3.11 | 3.13 | 3.09 | -0.06 | -0.01 | 0.00 | 0.06 | 0.06 | 0.23 | 0.00 | 0.01 | -0.01 | 1.764 | 0.032 | 1.83 | 7.7 |
| 5.7 | 3.18 | 3.19 | 3.13 | -0.06 | -0.01 | 0.01 | 0.05 | 0.05 | 0.21 | 0.00 | 0.00 | -0.01 | 1.780 | 0.029 | 1.65 | 7.9 |
| 5.8 | 3.26 | 3.30 | 3.18 | -0.07 | -0.02 | 0.03 | 0.04 | 0.04 | 0.19 | 0.00 | 0.00 | 0.00 | 1.802 | 0.025 | 1.48 | 8.2 |
| 5.9 | 3.38 | 3.47 | 3.28 | -0.10 | -0.03 | 0.06 | 0.04 | 0.10 | 0.18 | -0.02 | -0.02 | 0.04 | 1.837 | 0.029 | 1.76 | 8.7 |
| 6.0 | 3.52 | 3.51 | 3.36 | -0.07 | 0.00 | 0.00 | 0.11 | 0.38 | 0.22 | -0.11 | -0.06 | 0.16 | 1.861 | 0.064 | 3.87 | 9.1 |
| 6.1 | 3.64 | 3.26 | 3.43 | 0.07 | 0.07 | -0.18 | 0.26 | 0.40 | 0.22 | -0.04 | -0.03 | 0.08 | 1.857 | 0.078 | 4.84 | 9.1 |
| 6.2 | 3.57 | 3.30 | 3.56 | 0.00 | 0.05 | -0.16 | 0.48 | 0.23 | 0.26 | 0.08 | 0.06 | -0.09 | 1.867 | 0.087 | 5.45 | 9.2 |
| 6.3 | 3.46 | 3.39 | 3.69 | -0.04 | -0.04 | -0.02 | 0.43 | 0.24 | 0.36 | 0.07 | 0.05 | -0.16 | 1.876 | 0.091 | 5.80 | 9.4 |
| 6.4 | 3.51 | 3.41 | 3.78 | -0.08 | -0.06 | 0.10 | 0.37 | 0.17 | 0.56 | 0.08 | -0.03 | -0.06 | 1.891 | 0.097 | 6.30 | 9.6 |
| 6.5 | 3.64 | 3.56 | 3.66 | -0.11 | 0.01 | 0.04 | 0.38 | 0.09 | 0.74 | 0.06 | -0.08 | 0.05 | 1.906 | 0.106 | 6.96 | 9.9 |
| 6.6 | 3.76 | 3.76 | 3.62 | -0.13 | 0.09 | -0.02 | 0.52 | 0.10 | 0.73 | 0.04 | -0.04 | 0.05 | 1.931 | 0.116 | 7.79 | 10.3 |
| 6.7 | 3.65 | 3.96 | 3.57 | -0.12 | 0.08 | -0.05 | 0.66 | 0.18 | 0.77 | 0.02 | 0.07 | 0.04 | 1.936 | 0.138 | 9.36 | 10.4 |
| 6.8 | 3.66 | 4.21 | 3.66 | -0.13 | 0.01 | -0.13 | 0.58 | 0.32 | 0.67 | 0.03 | 0.07 | 0.01 | 1.966 | 0.134 | 9.20 | 10.8 |
| 6.9 | 3.70 | 4.34 | 3.73 | -0.14 | 0.00 | -0.12 | 0.63 | 0.71 | 0.91 | 0.01 | 0.07 | -0.17 | 1.990 | 0.188 | 13.16 | 11.3 |
| 7.0 | 3.74 | 4.14 | 3.51 | -0.11 | -0.05 | 0.07 | 0.57 | 0.92 | 0.83 | -0.02 | 0.07 | -0.15 | 1.958 | 0.198 | 14.05 | 10.9 |
| 7.1 | 3.97 | 4.14 | 3.73 | -0.08 | -0.07 | 0.05 | 0.57 | 0.92 | 0.61 | 0.02 | 0.01 | -0.03 | 1.994 | 0.175 | 12.58 | 11.3 |
| 7.2 | 4.11 | 4.14 | 4.04 | -0.10 | -0.03 | 0.03 | 0.83 | 1.17 | 0.75 | 0.08 | -0.02 | -0.06 | 2.036 | 0.225 | 16.42 | 12.1 |
| 7.3 | 3.99 | 3.86 | 4.21 | -0.19 | 0.00 | 0.03 | 0.96 | 1.15 | 1.07 | 0.06 | 0.01 | -0.03 | 2.022 | 0.263 | 19.43 | 12.1 |
| 7.4 | 4.08 | 3.97 | 3.99 | -0.19 | -0.05 | 0.00 | 0.90 | 0.89 | 1.41 | 0.05 | 0.02 | -0.08 | 2.021 | 0.265 | 19.84 | 12.1 |
| 7.5 | 4.20 | 4.28 | 3.78 | -0.23 | -0.06 | 0.04 | 1.12 | 1.04 | 1.30 | 0.04 | -0.05 | -0.10 | 2.041 | 0.282 | 21.43 | 12.5 |
| 7.6 | 4.05 | 4.22 | 3.84 | -0.28 | 0.05 | 0.09 | 1.22 | 1.24 | 1.16 | 0.04 | -0.08 | -0.12 | 2.031 | 0.298 | 22.92 | 12.4 |
| 7.7 | 4.13 | 4.35 | 4.13 | -0.33 | 0.10 | 0.19 | 1.05 | 1.20 | 1.09 | -0.09 | 0.06 | -0.14 | 2.068 | 0.269 | 20.98 | 12.8 |
| 7.8 | 4.50 | 4.47 | 4.47 | -0.22 | -0.06 | 0.35 | 1.17 | 1.42 | 1.39 | -0.14 | 0.15 | 0.02 | 2.139 | 0.310 | 24.50 | 14.0 |
| 7.9 | 4.55 | 4.50 | 4.45 | -0.19 | -0.18 | 0.22 | 1.59 | 1.57 | 1.90 | -0.10 | -0.02 | 0.30 | 2.156 | 0.392 | 31.36 | 14.7 |
| 8.0 | 4.43 | 4.59 | 4.07 | -0.20 | -0.07 | -0.04 | 1.71 | 1.65 | 2.00 | -0.05 | -0.12 | 0.26 | 2.130 | 0.420 | 34.06 | 14.6 |
| 8.1 | 4.45 | 4.70 | 4.15 | -0.22 | 0.01 | -0.06 | 1.78 | 1.88 | 1.86 | -0.06 | -0.12 | 0.14 | 2.149 | 0.428 | 35.14 | 14.9 |
| 8.2 | 4.58 | 4.78 | 4.34 | -0.27 | 0.07 | -0.08 | 1.86 | 1.97 | 1.98 | 0.03 | -0.07 | 0.10 | 2.182 | 0.444 | 36.90 | 15.5 |
| 8.3 | 4.76 | 5.13 | 4.58 | -0.45 | 0.06 | -0.03 | 2.06 | 2.36 | 2.31 | -0.04 | -0.04 | 0.06 | 2.252 | 0.498 | 41.87 | 16.8 |
| 8.4 | 4.87 | 4.94 | 4.37 | -0.45 | 0.09 | -0.09 | 2.38 | 2.93 | 2.78 | -0.22 | -0.05 | 0.13 | 2.255 | 0.598 | 50.88 | 17.6 |
| 8.5 | 4.94 | 4.80 | 4.26 | -0.41 | 0.16 | -0.14 | 2.72 | 3.10 | 2.77 | -0.29 | 0.00 | -0.02 | 2.251 | 0.637 | 54.84 | 17.9 |
| 8.6 | 5.00 | 4.84 | 4.37 | -0.32 | 0.21 | -0.08 | 3.07 | 3.27 | 2.99 | -0.28 | 0.18 | -0.04 | 2.281 | 0.682 | 59.48 | 18.7 |
| 8.7 | 5.09 | 5.09 | 4.59 | -0.54 | 0.01 | 0.02 | 3.61 | 3.71 | 3.31 | -0.15 | 0.35 | -0.14 | 2.344 | 0.757 | 66.71 | 20.2 |
| 8.8 | 5.00 | 5.27 | 4.68 | -0.87 | -0.25 | 0.16 | 4.28 | 4.56 | 4.25 | -0.54 | 0.34 | 0.01 | 2.409 | 0.906 | 80.83 | 22.5 |
| 8.9 | 4.77 | 4.82 | 3.89 | -0.74 | -0.59 | 0.18 | 5.33 | 6.11 | 5.31 | -1.16 | 0.16 | 0.07 | 2.414 | 1.157 | 104.34 | 25.6 |
| 9.0 | 3.33 | 2.81 | 2.44 | -0.06 | -0.65 | 0.16 | 6.49 | 7.07 | 5.54 | -1.66 | -0.55 | 0.37 | 2.218 | 1.435 | 130.94 | 28.2 |
| 9.1 | 1.31 | 1.04 | 1.51 | 0.82 | 0.22 | -0.23 | 5.92 | 6.14 | 4.87 | -1.22 | -0.86 | 0.42 | 1.881 | 1.500 | 138.38 | 28.2 |
| 9.2 | 0.86 | 0.51 | 1.20 | 0.80 | 0.62 | -0.39 | 4.55 | 5.27 | 4.21 | -0.65 | -0.17 | 0.16 | 1.675 | 1.396 | 130.18 | 26.6 |
| 9.3 | 0.91 | -0.05 | 1.10 | 0.79 | 0.29 | -0.34 | 3.93 | 4.34 | 3.90 | -0.48 | 0.21 | -0.02 | 1.543 | 1.315 | 123.91 | 25.1 |
| 9.4 | 1.10 | 0.14 | 0.87 | 0.81 | 0.05 | -0.31 | 3.45 | 3.39 | 3.55 | -0.27 | 0.09 | -0.11 | 1.455 | 1.190 | 113.36 | 22.6 |
| 9.5 | 1.29 | 0.57 | 0.80 | 0.75 | 0.11 | -0.18 | 3.37 | 2.89 | 3.12 | 0.03 | 0.04 | -0.24 | 1.438 | 1.087 | 104.68 | 20.2 |
| 9.6 | 1.29 | 1.01 | 1.02 | 0.47 | 0.10 | -0.04 | 3.34 | 2.97 | 2.75 | 0.12 | 0.10 | -0.12 | 1.470 | 1.026 | 99.86 | 18.0 |
| 9.7 | 1.18 | 0.80 | 1.19 | 0.38 | 0.04 | -0.15 | 3.34 | 3.11 | 2.83 | 0.09 | 0.10 | -0.08 | 1.470 | 1.052 | 103.42 | 18.6 |
| 9.8 | 1.04 | 0.73 | 1.05 | 0.31 | 0.03 | -0.16 | 3.12 | 2.74 | 2.73 | 0.04 | 0.08 | -0.15 | 1.406 | 1.018 | 101.12 | 17.8 |
| 9.9 | 1.12 | 0.99 | 1.17 | 0.33 | 0.03 | -0.15 | 3.04 | 2.66 | 2.54 | 0.03 | 0.11 | -0.24 | 1.423 | 0.965 | 96.80 | 16.4 |
| 10.0 | 1.00 | 0.99 | 1.29 | 0.33 | -0.01 | -0.05 | 2.96 | 2.86 | 2.64 | 0.01 | 0.15 | -0.35 | 1.436 | 0.983 | 99.58 | 16.8 |
| 10.1 | 1.07 | 0.69 | 1.10 | 0.41 | -0.12 | 0.18 | 2.84 | 2.86 | 2.72 | 0.12 | 0.16 | -0.34 | 1.399 | 1.004 | 102.75 | 17.5 |
| 10.2 | 1.04 | 0.52 | 1.02 | 0.32 | -0.19 | 0.28 | 2.92 | 2.56 | 2.54 | 0.25 | 0.00 | -0.09 | 1.355 | 0.987 | 102.06 | 17.4 |
| 10.3 | 0.84 | 0.57 | 1.04 | 0.17 | -0.08 | 0.15 | 2.85 | 2.33 | 2.53 | 0.30 | -0.07 | 0.05 | 1.326 | 0.971 | 101.32 | 16.7 |
| 10.4 | 0.81 | 0.63 | 0.90 | 0.04 | -0.05 | 0.02 | 2.67 | 2.14 | 2.49 | 0.19 | -0.04 | 0.03 | 1.291 | 0.942 | 99.31 | 15.9 |
| 10.5 | 0.83 | 0.79 | 0.88 | 0.12 | -0.05 | 0.00 | 2.65 | 2.04 | 2.27 | 0.09 | -0.11 | -0.02 | 1.284 | 0.904 | 96.20 | 14.9 |
| 10.6 | 0.73 | 0.90 | 1.01 | 0.15 | 0.12 | -0.05 | 2.61 | 2.03 | 2.27 | 0.19 | -0.09 | -0.06 | 1.293 | 0.890 | 95.57 | 14.5 |
| 10.7 | 0.68 | 0.97 | 0.86 | 0.03 | 0.09 | -0.01 | 2.51 | 2.13 | 2.36 | 0.23 | 0.09 | -0.18 | 1.287 | 0.907 | 98.34 | 14.9 |
| 10.8 | 0.62 | 0.86 | 0.70 | -0.03 | -0.03 | 0.13 | 2.43 | 2.16 | 2.11 | 0.14 | 0.10 | -0.16 | 1.240 | 0.901 | 98.65 | 14.9 |
| 10.9 | 0.54 | 0.79 | 0.80 | -0.02 | -0.06 | 0.11 | 2.36 | 2.10 | 1.90 | 0.12 | 0.04 | -0.04 | 1.214 | 0.875 | 96.61 | 14.3 |
| 11.0 | 0.43 | 0.73 | 0.98 | -0.04 | -0.05 | 0.05 | 2.15 | 1.99 | 1.83 | 0.07 | 0.02 | -0.10 | 1.190 | 0.837 | 93.36 | 13.5 |
| 11.1 | 0.56 | 0.75 | 1.04 | -0.01 | -0.05 | 0.14 | 1.95 | 1.87 | 1.91 | 0.07 | 0.00 | -0.15 | 1.193 | 0.800 | 90.03 | 12.6 |
| 11.2 | 0.62 | 0.86 | 1.04 | -0.08 | -0.04 | 0.21 | 1.93 | 1.79 | 1.90 | 0.05 | -0.01 | -0.06 | 1.203 | 0.779 | 88.46 | 12.1 |
| 11.3 | 0.64 | 0.92 | 1.04 | -0.02 | -0.02 | 0.19 | 1.83 | 1.85 | 1.91 | -0.06 | 0.02 | -0.02 | 1.208 | 0.770 | 88.20 | 11.8 |
| 11.4 | 0.75 | 0.91 | 1.08 | 0.06 | -0.07 | 0.21 | 1.74 | 1.88 | 1.87 | -0.01 | 0.04 | 0.02 | 1.215 | 0.753 | 87.02 | 11.4 |
| 11.5 | 0.88 | 0.81 | 1.14 | 0.05 | -0.13 | 0.19 | 1.75 | 1.92 | 1.97 | 0.02 | -0.01 | 0.10 | 1.235 | 0.762 | 88.81 | 11.6 |
| 11.6 | 0.93 | 0.65 | 1.01 | 0.08 | -0.11 | 0.11 | 1.85 | 1.76 | 2.10 | 0.02 | -0.12 | 0.12 | 1.215 | 0.783 | 92.11 | 12.1 |
| 11.7 | 0.87 | 0.78 | 0.80 | 0.08 | 0.02 | 0.10 | 1.92 | 1.51 | 2.05 | 0.06 | -0.15 | 0.10 | 1.187 | 0.770 | 91.27 | 11.7 |
| 11.8 | 0.84 | 0.97 | 0.71 | 0.09 | 0.07 | 0.06 | 1.92 | 1.54 | 1.82 | 0.12 | -0.05 | 0.13 | 1.181 | 0.744 | 89.02 | 11.1 |
| 11.9 | 0.79 | 1.05 | 0.81 | 0.00 | 0.04 | 0.02 | 1.94 | 1.59 | 1.70 | 0.19 | 0.00 | 0.07 | 1.191 | 0.731 | 88.22 | 10.7 |
| 12.0 | 0.65 | 1.11 | 0.85 | -0.09 | 0.00 | 0.08 | 1.95 | 1.72 | 1.63 | 0.13 | -0.01 | 0.04 | 1.190 | 0.742 | 90.19 | 11.1 |
| 12.1 | 0.59 | 0.99 | 0.97 | -0.09 | 0.02 | 0.10 | 1.75 | 1.83 | 1.55 | 0.10 | -0.01 | 0.12 | 1.175 | 0.728 | 89.24 | 10.8 |
| 12.2 | 0.66 | 0.86 | 1.12 | -0.14 | 0.00 | 0.04 | 1.74 | 1.80 | 1.63 | 0.07 | 0.02 | 0.16 | 1.187 | 0.727 | 89.88 | 10.8 |
| 12.3 | 0.56 | 0.81 | 1.10 | -0.13 | -0.05 | -0.03 | 1.70 | 1.72 | 1.79 | -0.01 | 0.00 | 0.14 | 1.171 | 0.741 | 92.39 | 11.2 |
| 12.4 | 0.56 | 0.76 | 0.95 | -0.07 | -0.04 | -0.03 | 1.54 | 1.68 | 1.81 | -0.03 | -0.04 | 0.06 | 1.139 | 0.735 | 92.33 | 11.1 |
| 12.5 | 0.65 | 0.75 | 0.92 | -0.06 | -0.04 | 0.05 | 1.46 | 1.54 | 1.69 | 0.02 | -0.04 | 0.06 | 1.122 | 0.696 | 88.15 | 10.1 |
| 12.6 | 0.72 | 0.85 | 0.99 | -0.10 | -0.04 | 0.04 | 1.42 | 1.47 | 1.68 | 0.00 | -0.09 | 0.17 | 1.139 | 0.668 | 85.30 | 9.4 |
| 12.7 | 0.82 | 0.92 | 0.97 | -0.09 | 0.02 | -0.08 | 1.38 | 1.48 | 1.71 | -0.04 | -0.10 | 0.16 | 1.158 | 0.660 | 84.91 | 9.1 |
| 12.8 | 0.91 | 0.93 | 0.96 | -0.07 | 0.06 | -0.08 | 1.46 | 1.53 | 1.68 | -0.05 | -0.07 | 0.07 | 1.173 | 0.663 | 86.07 | 9.1 |
| 12.9 | 0.93 | 0.92 | 1.00 | -0.07 | 0.07 | -0.04 | 1.55 | 1.53 | 1.70 | -0.07 | -0.04 | 0.08 | 1.184 | 0.672 | 87.89 | 9.3 |
| 13.0 | 0.87 | 0.93 | 0.98 | -0.03 | 0.06 | -0.07 | 1.66 | 1.51 | 1.76 | -0.08 | -0.03 | 0.10 | 1.185 | 0.692 | 91.20 | 9.8 |
| 13.1 | 0.73 | 0.98 | 0.93 | -0.01 | 0.09 | -0.09 | 1.65 | 1.53 | 1.76 | -0.06 | -0.01 | 0.09 | 1.173 | 0.702 | 93.27 | 10.1 |
| 13.2 | 0.65 | 0.95 | 0.93 | -0.01 | 0.07 | -0.12 | 1.58 | 1.64 | 1.81 | -0.04 | 0.04 | 0.07 | 1.166 | 0.719 | 96.19 | 10.6 |
| 13.3 | 0.64 | 0.83 | 0.79 | -0.03 | 0.01 | -0.13 | 1.49 | 1.63 | 1.83 | -0.05 | 0.03 | 0.05 | 1.132 | 0.728 | 98.16 | 10.9 |
| 13.5 | 0.59 | 0.77 | 0.75 | 0.04 | 0.02 | -0.13 | 1.38 | 1.48 | 1.70 | -0.06 | 0.00 | -0.07 | 1.090 | 0.696 | 95.30 | 10.2 |
| 14.0 | 0.74 | 0.91 | 0.68 | -0.02 | 0.04 | 0.04 | 1.22 | 1.31 | 1.48 | -0.02 | 0.02 | 0.02 | 1.079 | 0.621 | 88.10 | 8.4 |
| 14.5 | 0.89 | 0.68 | 0.69 | 0.01 | -0.02 | -0.01 | 1.27 | 1.31 | 1.47 | -0.06 | 0.02 | -0.10 | 1.073 | 0.629 | 92.37 | 8.6 |
| 15.0 | 0.80 | 0.82 | 0.56 | 0.03 | 0.00 | -0.03 | 1.28 | 1.32 | 1.44 | -0.07 | 0.01 | 0.00 | 1.063 | 0.633 | 96.25 | 8.8 |
| 15.5 | 0.77 | 0.75 | 0.56 | 0.01 | 0.01 | -0.01 | 1.06 | 1.17 | 1.19 | -0.01 | 0.00 | 0.00 | 1.007 | 0.567 | 89.00 | 7.5 |
| 16.0 | 0.98 | 0.96 | 0.66 | -0.02 | 0.01 | 0.03 | 1.10 | 1.13 | 1.06 | -0.04 | 0.03 | -0.02 | 1.064 | 0.515 | 83.44 | 6.1 |
| 16.5 | 1.41 | 1.33 | 1.26 | 0.10 | 0.00 | 0.01 | 1.22 | 1.27 | 1.27 | -0.02 | -0.03 | 0.06 | 1.258 | 0.498 | 83.25 | 5.9 |
| 17.0 | -0.18 | 0.09 | -0.11 | -0.16 | 0.02 | -0.02 | 1.71 | 1.82 | 1.65 | 0.08 | 0.03 | -0.05 | 0.911 | 0.949 | 163.43 | 20.0 |
| 17.5 | 0.36 | 0.39 | 0.28 | -0.09 | -0.05 | 0.03 | 1.14 | 1.15 | 0.91 | -0.02 | 0.01 | 0.02 | 0.855 | 0.624 | 110.76 | 10.9 |
| 18.0 | 0.46 | 0.49 | 0.38 | -0.02 | -0.05 | 0.03 | 1.00 | 1.02 | 0.86 | -0.06 | -0.03 | 0.04 | 0.867 | 0.555 | 101.25 | 8.7 |
| 18.5 | 0.50 | 0.46 | 0.48 | -0.03 | -0.01 | 0.04 | 1.05 | 1.05 | 0.82 | -0.02 | -0.02 | 0.02 | 0.885 | 0.549 | 102.94 | 8.2 |
| 19.0 | 0.50 | 0.45 | 0.50 | -0.01 | 0.00 | -0.01 | 1.00 | 0.97 | 0.86 | -0.08 | -0.05 | 0.03 | 0.880 | 0.538 | 103.52 | 7.9 |
| 19.5 | 0.50 | 0.49 | 0.46 | 0.01 | 0.02 | -0.01 | 0.98 | 0.86 | 0.80 | -0.06 | -0.01 | 0.01 | 0.864 | 0.510 | 100.81 | 7.5 |
| 20.0 | 0.52 | 0.53 | 0.50 | 0.00 | 0.01 | 0.02 | 0.91 | 0.90 | 0.76 | -0.06 | 0.00 | 0.02 | 0.872 | 0.492 | 99.78 | 6.9 |
| 20.5 | 0.43 | 0.43 | 0.44 | 0.07 | 0.01 | -0.04 | 0.95 | 0.94 | 0.75 | -0.08 | 0.01 | -0.02 | 0.842 | 0.524 | 108.80 | 8.2 |
| 21.0 | 0.34 | 0.39 | 0.44 | 0.09 | -0.03 | 0.02 | 0.89 | 0.87 | 0.69 | -0.07 | 0.01 | 0.01 | 0.804 | 0.507 | 107.96 | 8.5 |
| 21.5 | 0.29 | 0.33 | 0.43 | 0.09 | 0.00 | 0.01 | 0.72 | 0.76 | 0.67 | -0.03 | -0.03 | 0.01 | 0.758 | 0.473 | 102.98 | 8.6 |
| 22.0 | 0.32 | 0.31 | 0.42 | 0.08 | -0.01 | -0.01 | 0.63 | 0.63 | 0.57 | 0.01 | -0.01 | 0.01 | 0.725 | 0.420 | 93.75 | 8.1 |
| 22.5 | 0.37 | 0.36 | 0.47 | 0.04 | 0.01 | -0.01 | 0.55 | 0.56 | 0.49 | 0.01 | -0.01 | 0.01 | 0.730 | 0.366 | 83.37 | 6.7 |
| 23.0 | 0.42 | 0.40 | 0.49 | 0.04 | 0.00 | 0.00 | 0.51 | 0.51 | 0.49 | 0.01 | -0.01 | 0.01 | 0.743 | 0.338 | 78.89 | 5.8 |
| 23.5 | 0.42 | 0.42 | 0.52 | 0.04 | 0.00 | -0.01 | 0.44 | 0.45 | 0.43 | 0.00 | 0.00 | 0.01 | 0.735 | 0.298 | 70.87 | 5.2 |
| 24.0 | 0.51 | 0.47 | 0.58 | 0.04 | 0.01 | -0.01 | 0.40 | 0.41 | 0.39 | 0.01 | 0.01 | 0.01 | 0.766 | 0.262 | 63.65 | 3.9 |
| 24.5 | 0.50 | 0.52 | 0.60 | 0.03 | 0.00 | -0.01 | 0.38 | 0.37 | 0.40 | 0.01 | -0.01 | 0.00 | 0.774 | 0.247 | 61.44 | 3.6 |
| 25.0 | 0.57 | 0.59 | 0.64 | 0.02 | 0.01 | 0.00 | 0.35 | 0.36 | 0.38 | 0.01 | 0.01 | 0.00 | 0.806 | 0.224 | 56.78 | 2.7 |

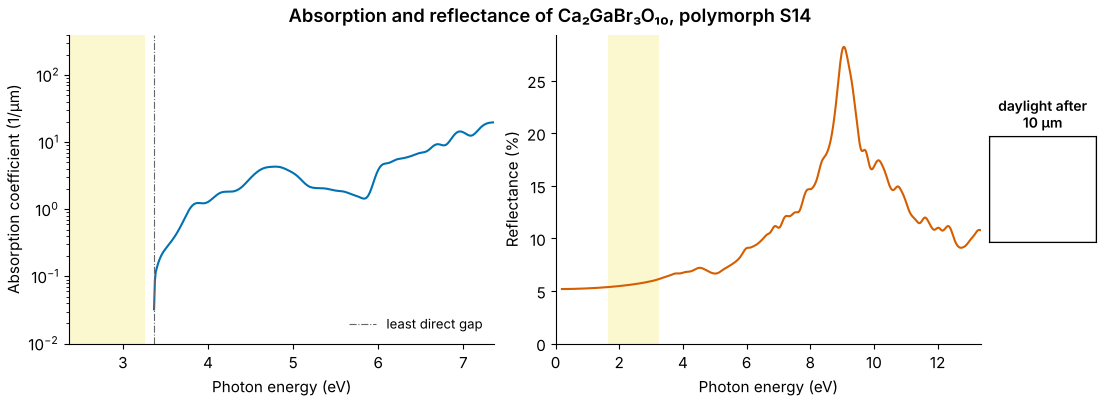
The absorption coefficient of the mean permittivity (left), and the reflectance face on as a mean over polarisations, smoothed by 0.05 eV (middle), moved up by 1.31 eV to HSE06's gap. Yellow marks the visible range. The square is the colour of daylight after 10 µm of the crystal, with no loss to reflection.

Daylight that has passed 10 µm of the crystal has the CIELAB coordinates L* 100, a* 0, b* 0, which is colourless. With no shift it has L* 59, a* 63, b* 100, which is orange. Daylight and the eye are the CIE's standards, D65 and the observer of 1931. Excitons, which are left out, absorb below the gap, and so could colour it.

These are the most prominent peaks of the mean ε₂ between bands below 13 eV, after smoothing by 0.1 eV. The shares are those of the transitions within 0.25 eV of each, by the shells on which they start and end.

| Energy (eV) | ε₂ | Largest shares |
| --- | --- | --- |
| 4.74 | 0.29 | O p → O p 57% and Br p → O p 36% |
| 9.00 | 5.78 | O p → O p 45%, O p → Ca d 19% and Br p → Ca d 15% |

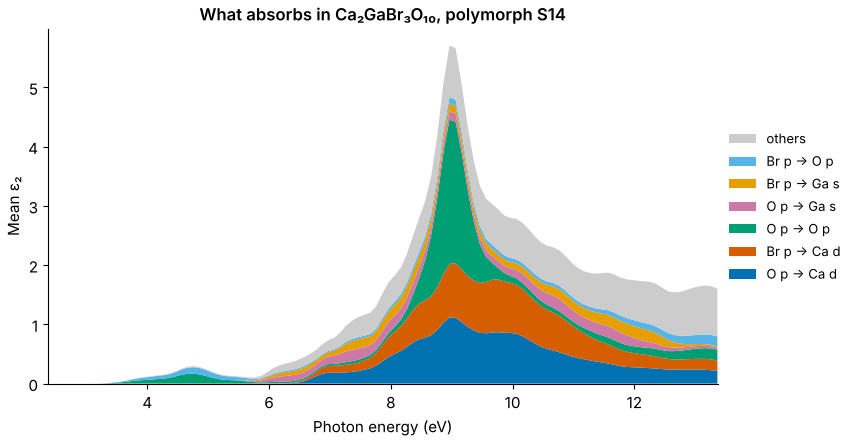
The mean ε₂, moved up by 1.31 eV to HSE06's gap, smoothed by 0.1 eV and split by the shells on which its transitions start and end. The shares are those at the coarser mesh's points, by the states' weights in the atoms' spheres.

#### Energy loss and films

A fast electron loses energy in proportion to −Im(1/ε), which peaks at a plasmon, where ε₁ passes through zero. A peak at which ε₁ stays far from zero comes from transitions between bands, and the main plasmon can lie above the range shown. Local fields, which are left out, move such peaks, and transitions above 30 eV count here only by their static part.

A free-standing film of thickness d passes the share |(1 − r²) e^(iδ) / (1 − r² e^(2iδ))|² of the light, with r = (√ε − 1)/(√ε + 1) and δ = 2π √ε d/λ. The table gives it in %, for the mean permittivity.

| Wavelength (nm) | 50 nm | 200 nm | 1000 nm |
| --- | --- | --- | --- |
| 193 | 68.4 | 23.6 | 0.1 |
| 248 | 70.9 | 43.4 | 2.7 |
| 355 | 76.7 | 91.6 | 62.3 |
| 405 | 80.2 | 81.3 | 95.8 |
| 486 | 83.9 | 83.7 | 85.1 |
| 589 | 87.6 | 97.9 | 80.3 |
| 656 | 89.5 | 99.9 | 97.8 |
| 1064 | 95.4 | 82.5 | 100.0 |
| 1550 | 97.7 | 82.3 | 99.3 |
| 2500 | 99.1 | 89.4 | 88.3 |

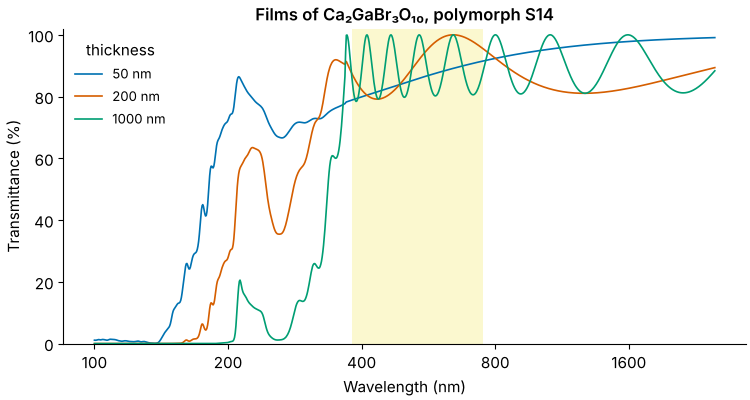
The transmittance of free-standing films of fine grains, with their interference fringes, moved up by 1.31 eV to HSE06's gap. Yellow marks the visible range.

#### Refractive index

Under the gap the principal indices are the roots of the tensor's eigenvalues, and the birefringence is the greatest less the least. The lattice's part, which lowers the index in the infrared, is left out.

| Wavelength (nm) | Least | Middle | Greatest | Mean | Birefringence |
| --- | --- | --- | --- | --- | --- |
| 405 | 1.626 | 1.650 | 1.664 | 1.647 | 0.037 |
| 486 | 1.607 | 1.628 | 1.642 | 1.626 | 0.034 |
| 589 | 1.595 | 1.614 | 1.629 | 1.613 | 0.033 |
| 656 | 1.591 | 1.609 | 1.624 | 1.608 | 0.033 |
| 1064 | 1.580 | 1.597 | 1.611 | 1.596 | 0.032 |
| 1550 | 1.576 | 1.593 | 1.608 | 1.592 | 0.031 |
| 2500 | 1.574 | 1.591 | 1.606 | 1.590 | 0.031 |
| 5000 | 1.574 | 1.590 | 1.605 | 1.590 | 0.031 |

The Abbe number is (n₅₈₉ − 1)/(n₄₈₆ − n₆₅₆) = 0.6129/0.01770 = 35. Infrared phonons and excitons, which are missing, would both lower it.

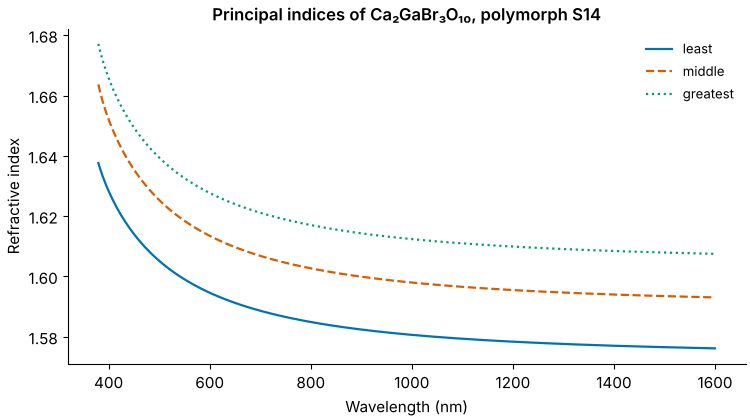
The three principal refractive indices where the crystal doesn't absorb by direct transitions, moved up by 1.31 eV to HSE06's gap. The lattice's part is left out.

Up to 2.52 eV the mean permittivity fits Sellmeier's form n² = 1.8011 + 0.7249 λ²/(λ² − 0.03276), with λ in µm, and misses by 4.8e-05 as a root mean square. From it come the group index, n − λ dn/dλ, and the dispersion of the group velocity, λ³/(2πc²) d²n/dλ². The lattice's part, which turns the dispersion negative in the infrared, is left out.

| Wavelength (nm) | Index | Group index | Dispersion (fs²/mm) |
| --- | --- | --- | --- |
| 589 | 1.613 | 1.665 | 183 |
| 656 | 1.608 | 1.648 | 154 |
| 1064 | 1.596 | 1.610 | 82 |
| 1550 | 1.592 | 1.599 | 53 |
| 2500 | 1.591 | 1.593 | 32 |

#### As a solar absorber

A film of thickness d with a mirror behind it absorbs the share 1 − exp(−2αd) of each energy in the standard spectrum AM1.5G (ASTM G173, 1000 W/m²), which gives its short-circuit current J. Its dark current is taken as the emission of a perfect absorber with its gap of 3.3335 eV, without spin–orbit coupling, at 300 K: J₀ = 2πq (kT)³ (x² + 2x + 2) exp(−x)/(h³c²) = 4.62e-50 mA/cm², with q the electron's charge and x the gap over kT. So a weak edge lowers the current, and isn't allowed to raise the open-circuit voltage, V = kT ln(J/J₀ + 1)/q. The efficiency is the greatest power on the diode's curve, J × V × the fill factor, over the sunlight's. All the sunlight above the gap would give 0.8 mA/cm² and 2.1%, which is Shockley and Queisser's limit. Defects, reflection and transport are left out.

| Thickness (nm) | J (mA/cm²) | Share of the light above the gap (%) | V (V) | Fill factor | Efficiency (%) |
| --- | --- | --- | --- | --- | --- |
| 50 | 0.03 | 4 | 2.847 | 0.949 | 0.1 |
| 100 | 0.06 | 8 | 2.864 | 0.949 | 0.2 |
| 200 | 0.11 | 15 | 2.880 | 0.949 | 0.3 |
| 500 | 0.23 | 31 | 2.899 | 0.949 | 0.6 |
| 1000 | 0.36 | 48 | 2.910 | 0.950 | 1.0 |
| 2000 | 0.49 | 65 | 2.918 | 0.950 | 1.4 |
| 5000 | 0.62 | 82 | 2.924 | 0.950 | 1.7 |

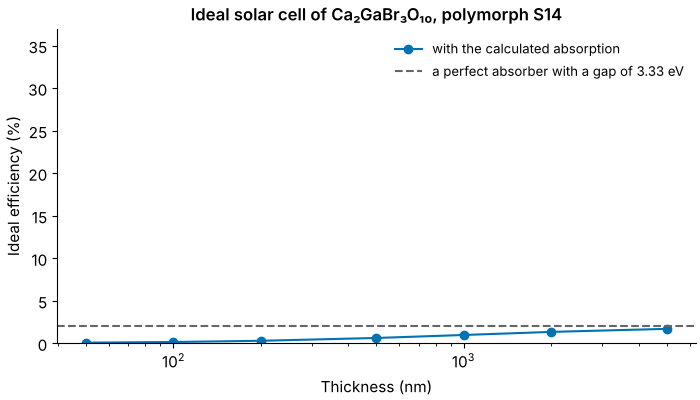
An ideal solar cell's efficiency against the film's thickness, with two passes of the light and a perfect absorber's dark current.

#### Error bars

Each value was found again from the coarser mesh's spectrum, and with the gap raised by its own error bar. Its error bar is the root of the sum of the two changes' squares. That covers the sampling of the Brillouin zone alone, and not along a₃, where both meshes have the same count. The last column has each value with r²SCAN+rVV10's own gap, and so shows how much it hangs on the functional. Neither covers excitons, local fields or the lattice's motion.

|  | Finer mesh | Coarser mesh | Gap raised by its error bar | ± | With no shift |
| --- | --- | --- | --- | --- | --- |
| Mean electronic permittivity after the shift | 2.526 | 2.563 | 2.526 | 0.037 | 2.746 |
| Least principal permittivity | 2.475 | 2.527 | 2.475 | 0.052 | 2.684 |
| Greatest principal permittivity | 2.574 | 2.620 | 2.574 | 0.046 | 2.802 |
| Mean index at 589 nm | 1.6129 | 1.6260 | 1.6129 | 0.0131 | – |
| Birefringence at 589 nm without local fields | 0.0332 | 0.0303 | 0.0332 | 0.0028 | – |
| Abbe number | 34.6 | 33.3 | 34.6 | 1.4 | – |
| Energy at which absorption first reaches 1 per µm (eV) | 3.782 | 3.828 | 3.782 | 0.046 | 2.755 |
| Absorption 0.5 eV above the least direct gap (1/µm) | 1.24 | 1.09 | 1.24 | 0.15 | 0.80 |
| Absorption 1 eV above the least direct gap (1/µm) | 2.01 | 1.92 | 2.01 | 0.09 | 1.38 |
| Ideal solar efficiency of a 500 nm film (%) | 0.64 | 0.69 | 0.64 | 0.05 | 9.09 |
| Ideal solar efficiency of a 2 µm film (%) | 1.35 | 1.45 | 1.35 | 0.10 | 16.10 |
| Solar limit of a perfect absorber with the same gap (%) | 2.09 | 2.09 | 2.09 | 0.00 | 22.40 |
| Reflectance at 589 nm (%) | 5.50 | 5.68 | 5.50 | 0.18 | 6.85 |

The error bar of HSE06's gaps is the 0.0000 eV between its two meshes, and covers the mesh alone.

#### Limits

The shift rests on HSE06. Another hybrid can give another gap, which the error bars don't cover.

Local fields differ between the axes, so they can change the birefringence by far more than its error bar here. A self-consistent response to a field includes them, and this spectrum doesn't.

Gaussians at a few k-points give the absorption just above the edge as separate bumps, and what they spill under the least direct gap is cut from ε₂ but kept in ε₁. So the onset and any thin film's efficiency are rough.

Transitions within an open shell (d–d or f–f), which are weak but can set a crystal's colour, aren't described by independent electrons. Nor are the multiplets and the pull of a hole left in such a shell, so an edge that starts on one is rough.

HSE06's gap may not have fully settled, since a run with more cycles gives a slightly different one. The error bars don't cover that.



Further known sources of error: the limited number of empty bands; the electrons' incomplete convergence.

## Carrier masses of Ca2GaBr3O10 (S14)

The bands are VASP's, in r²SCAN, with a Hubbard U where the polymorph has one.

The values are those of state S14, which stands for the polymorph.

### The bands

The cell, in Å, is the one relaxed in r²SCAN+rVV10, with 64 atoms. Tensors below are in its Cartesian frame, directions in square brackets are the nearest short multiples of its vectors, within 8°, and k-points are fractions of its reciprocal vectors.

```
    8.3728     0.0000     0.0004
   -3.6366    10.4241    -0.0006
   -3.0341    -2.2610    14.8797
```

The density was found in r²SCAN without spin–orbit coupling, in VASP, with plane waves to 500 eV on a 4×3×2 mesh. rVV10, which serves the forces, is left out. No Hubbard term is added. The moments were started parallel, which needn't be the lowest order, and the cell ended with 32.0 μB. That state is kept at every temperature. That parts the two spins' edges by 78 meV for holes and over 1.2 eV for electrons. Once heat disorders the moments both spins would count alike, which can double a band's effective density of states and add up to (k/e) ln 2 to the size of its Seebeck coefficient.

VASP printed these iterations, with the energy, its change and the residuals:

```
       N       E                     dE             d eps       ncg     rms          rms(c)
DAV:   1     0.539220944497E+04    0.53922E+04   -0.20362E+05 17640   0.140E+03
DAV:   2     0.175882606538E+03   -0.52163E+04   -0.49611E+04 22620   0.547E+02
DAV:   3    -0.737245379635E+03   -0.91313E+03   -0.88064E+03 29610   0.253E+02
DAV:   4    -0.794213651943E+03   -0.56968E+02   -0.52739E+02 29160   0.761E+01
DAV:   5    -0.797520801911E+03   -0.33071E+01   -0.32640E+01 29370   0.152E+01
DAV:   6    -0.797801065013E+03   -0.28026E+00   -0.27884E+00 32385   0.460E+00    0.447E+01
DAV:   7    -0.626908449845E+03    0.17089E+03   -0.37950E+01 28410   0.297E+01    0.321E+01
DAV:   8    -0.616239235637E+03    0.10669E+02   -0.70227E+01 32625   0.286E+01    0.257E+01
DAV:   9    -0.617605722801E+03   -0.13665E+01   -0.10073E+01 27105   0.857E+00    0.227E+01
DAV:  10    -0.617108867976E+03    0.49685E+00   -0.78773E+00 29175   0.114E+01    0.139E+01
DAV:  11    -0.616580825253E+03    0.52804E+00   -0.54456E+00 26055   0.627E+00    0.740E+00
DAV:  12    -0.616315728036E+03    0.26510E+00   -0.78598E-01 31455   0.331E+00    0.517E+00
DAV:  13    -0.616129516510E+03    0.18621E+00   -0.56277E-01 32970   0.228E+00    0.308E+00
DAV:  14    -0.616078899404E+03    0.50617E-01   -0.59065E-02 28440   0.835E-01    0.248E+00
DAV:  15    -0.615896919519E+03    0.18198E+00   -0.11647E-01 29850   0.230E+00    0.965E-01
DAV:  16    -0.615882276552E+03    0.14643E-01   -0.13725E-01 29130   0.109E+00    0.680E-01
DAV:  17    -0.615830363526E+03    0.51913E-01   -0.39840E-02 29730   0.764E-01    0.737E-01
DAV:  18    -0.615798979510E+03    0.31384E-01   -0.39918E-02 28695   0.896E-01    0.111E+00
DAV:  19    -0.615788085547E+03    0.10894E-01   -0.28750E-02 27975   0.622E-01    0.691E-01
DAV:  20    -0.615784919349E+03    0.31662E-02   -0.14805E-02 29670   0.348E-01    0.472E-01
DAV:  21    -0.615784909680E+03    0.96689E-05   -0.14613E-03 26115   0.124E-01    0.428E-01
DAV:  22    -0.615784385159E+03    0.52452E-03   -0.72181E-04 21705   0.117E-01    0.286E-01
DAV:  23    -0.615784039123E+03    0.34604E-03   -0.28306E-03 26265   0.176E-01    0.636E-02
DAV:  24    -0.615784031328E+03    0.77943E-05   -0.37454E-04 19290   0.676E-02    0.399E-02
DAV:  25    -0.615784013718E+03    0.17611E-04   -0.62602E-05 15120   0.410E-02    0.310E-02
DAV:  26    -0.615783998873E+03    0.14844E-04   -0.34722E-05 15120   0.298E-02    0.286E-02
DAV:  27    -0.615783982730E+03    0.16143E-04   -0.27703E-05 15120   0.262E-02    0.248E-02
DAV:  28    -0.615783987448E+03   -0.47182E-05   -0.20695E-05 15120   0.222E-02
   1 F= -.61578399E+03 E0= -.61578399E+03  d E =-.955718E-36  mag=    32.0000
```

Transport needs the bands' slopes within a few kT of each edge, which a uniform mesh smooths over where a valley is narrow. So the levels were found on a 4×4×4 mesh. No band bends sharply enough near an edge to need a finer spacing there. The mesh has 36 distinct k-points. 79 valence and 23 conduction levels come within 1.2 eV of the edges, and BoltzTraP2 fitted each by a Fourier series that reaches 110 Å in real space. The density, the levels and the fit took 13885 s on 60 CPUs (AMD EPYC).

These are the levels in eV that VASP returned at those k-points, beginning with the nearest to either edge. V1 is the highest valence level and C1 the lowest conduction level.

| k | V3 | V2 | V1 | C1 | C2 | C3 |
| --- | --- | --- | --- | --- | --- | --- |
| (0.5, 0, 0) | −0.3977 | −0.3763 | −0.3201 | 1.6436 | 1.6880 | 1.7605 |
| (0, 0, 0.25) | −0.4053 | −0.3816 | −0.3633 | 1.6417 | 1.6905 | 1.7561 |
| (0, 0, 0.5) | −0.4044 | −0.3814 | −0.3590 | 1.6417 | 1.6905 | 1.7561 |
| (0, 0, 0) | −0.4058 | −0.3820 | −0.3683 | 1.6419 | 1.6906 | 1.7562 |
| (0.25, 0, 0.25) | −0.4143 | −0.3743 | −0.3492 | 1.6424 | 1.6893 | 1.7583 |
| (0.25, 0, 0) | −0.4216 | −0.3752 | −0.3492 | 1.6426 | 1.6894 | 1.7582 |
| (0.25, 0, 0.5) | −0.4133 | −0.3730 | −0.3524 | 1.6426 | 1.6895 | 1.7583 |
| (0.25, 0, −0.25) | −0.4200 | −0.3738 | −0.3522 | 1.6427 | 1.6895 | 1.7583 |
| (0.5, 0, 0.25) | −0.3977 | −0.3761 | −0.3218 | 1.6436 | 1.6880 | 1.7606 |
| (0.5, 0, 0.5) | −0.3977 | −0.3758 | −0.3234 | 1.6438 | 1.6880 | 1.7605 |
| (0, 0.25, 0.25) | −0.4132 | −0.3818 | −0.3625 | 1.6467 | 1.6847 | 1.7590 |
| (0, 0.25, 0.5) | −0.4079 | −0.3805 | −0.3645 | 1.6468 | 1.6847 | 1.7591 |
| (0, 0.25, −0.25) | −0.4063 | −0.3831 | −0.3674 | 1.6469 | 1.6847 | 1.7591 |
| (0, 0.25, 0) | −0.4107 | −0.3853 | −0.3649 | 1.6471 | 1.6848 | 1.7590 |
| (0.25, −0.25, 0.25) | −0.4113 | −0.3833 | −0.3562 | 1.6473 | 1.6849 | 1.7558 |
| (0.25, −0.25, 0.5) | −0.4089 | −0.3803 | −0.3590 | 1.6474 | 1.6850 | 1.7558 |
| (0.25, −0.25, 0) | −0.4124 | −0.3819 | −0.3590 | 1.6475 | 1.6849 | 1.7558 |
| (0.25, 0.25, 0.25) | −0.4180 | −0.3720 | −0.3458 | 1.6476 | 1.6830 | 1.7600 |
| (0.25, −0.25, −0.25) | −0.4104 | −0.3789 | −0.3619 | 1.6476 | 1.6851 | 1.7558 |
| (0.25, 0.25, 0) | −0.4234 | −0.3733 | −0.3438 | 1.6478 | 1.6831 | 1.7600 |
| (0.25, 0.25, 0.5) | −0.4213 | −0.3726 | −0.3468 | 1.6478 | 1.6830 | 1.7600 |
| (0.25, 0.25, −0.25) | −0.4250 | −0.3738 | −0.3450 | 1.6479 | 1.6831 | 1.7600 |
| (0.5, 0.25, 0) | −0.4118 | −0.3847 | −0.3325 | 1.6484 | 1.6831 | 1.7569 |
| (0.5, 0.25, 0.25) | −0.4140 | −0.3833 | −0.3340 | 1.6485 | 1.6833 | 1.7569 |
| (0.5, 0.25, −0.25) | −0.4068 | −0.3869 | −0.3336 | 1.6485 | 1.6833 | 1.7569 |
| (0.5, 0.25, 0.5) | −0.4085 | −0.3858 | −0.3350 | 1.6486 | 1.6833 | 1.7569 |
| (0.5, 0.5, 0) | −0.4144 | −0.3900 | −0.3468 | 1.6545 | 1.6772 | 1.7533 |
| (0.5, 0.5, 0.25) | −0.4150 | −0.3880 | −0.3484 | 1.6545 | 1.6775 | 1.7533 |
| (0.5, 0.5, 0.5) | −0.4149 | −0.3864 | −0.3500 | 1.6545 | 1.6776 | 1.7534 |
| (0.25, 0.5, 0.25) | −0.4172 | −0.3822 | −0.3536 | 1.6550 | 1.6760 | 1.7578 |
| (0.25, 0.5, 0.5) | −0.4117 | −0.3846 | −0.3535 | 1.6550 | 1.6762 | 1.7577 |
| (0.25, 0.5, −0.25) | −0.4129 | −0.3841 | −0.3540 | 1.6551 | 1.6763 | 1.7578 |
| (0.25, 0.5, 0) | −0.4173 | −0.3820 | −0.3541 | 1.6552 | 1.6762 | 1.7579 |
| (0, 0.5, 0.5) | −0.4085 | −0.3802 | −0.3628 | 1.6553 | 1.6752 | 1.7619 |
| (0, 0.5, 0.25) | −0.4130 | −0.3818 | −0.3602 | 1.6555 | 1.6753 | 1.7620 |
| (0, 0.5, 0) | −0.4186 | −0.3843 | −0.3576 | 1.6556 | 1.6754 | 1.7620 |

BoltzTraP2 returned −0.3201 eV for the valence band's top and 1.6416 eV for the conduction band's bottom. Their difference is a gap of 1.962 eV, against 1.983 eV in the run that relaxed the cell, which had rVV10 and other settings. The gap is left as it is, with no hybrid's correction.

A series can swing between its points, so 40 further k-points beside the edges were calculated and kept out of the fit:

| k | V1 calculated | V1 fitted | C1 calculated | C1 fitted |
| --- | --- | --- | --- | --- |
| (0.007, −0.018, −0.011) | −0.3683 | −0.3683 | 1.6419 | 1.6419 |
| (−0.039, −0.013, 0.028) | −0.3685 | −0.3678 | 1.6419 | 1.6419 |
| (−0.024, 0.048, −0.071) | −0.3677 | −0.3678 | 1.6421 | 1.6420 |
| (−0.102, 0.088, 0.057) | −0.3679 | −0.3669 | 1.6427 | 1.6426 |
| (0.007, −0.018, 0.239) | −0.3637 | −0.3637 | 1.6417 | 1.6417 |
| (−0.039, −0.013, 0.278) | −0.3646 | −0.3638 | 1.6418 | 1.6417 |
| (−0.024, 0.048, 0.179) | −0.3657 | −0.3654 | 1.6420 | 1.6420 |
| (−0.102, 0.088, 0.307) | −0.3644 | −0.3638 | 1.6426 | 1.6425 |
| (0.007, −0.018, 0.489) | −0.3590 | −0.3591 | 1.6417 | 1.6417 |
| (−0.039, −0.013, −0.472) | −0.3596 | −0.3593 | 1.6417 | 1.6417 |
| (−0.024, 0.048, 0.429) | −0.3597 | −0.3599 | 1.6418 | 1.6419 |
| (−0.102, 0.088, −0.443) | −0.3595 | −0.3602 | 1.6425 | 1.6424 |
| (0.257, −0.018, −0.011) | −0.3488 | −0.3490 | 1.6427 | 1.6427 |
| (0.211, −0.013, 0.028) | −0.3560 | −0.3547 | 1.6424 | 1.6424 |
| (0.226, 0.048, −0.071) | −0.3522 | −0.3515 | 1.6427 | 1.6427 |
| (0.148, 0.088, 0.057) | −0.3603 | −0.3579 | 1.6427 | 1.6426 |
| (0.257, −0.018, 0.239) | −0.3485 | −0.3488 | 1.6425 | 1.6425 |
| (0.211, −0.013, 0.278) | −0.3555 | −0.3538 | 1.6422 | 1.6422 |
| (0.226, 0.048, 0.179) | −0.3509 | −0.3502 | 1.6424 | 1.6424 |
| (0.148, 0.088, 0.307) | −0.3607 | −0.3570 | 1.6425 | 1.6424 |
| (−0.493, −0.018, −0.011) | −0.3202 | −0.3202 | 1.6436 | 1.6436 |
| (0.461, −0.013, 0.028) | −0.3211 | −0.3214 | 1.6435 | 1.6436 |
| (0.476, 0.048, −0.071) | −0.3208 | −0.3208 | 1.6437 | 1.6438 |
| (0.398, 0.088, 0.057) | −0.3252 | −0.3260 | 1.6439 | 1.6440 |
| (−0.493, −0.018, 0.239) | −0.3218 | −0.3217 | 1.6436 | 1.6436 |
| (0.461, −0.013, 0.278) | −0.3230 | −0.3234 | 1.6435 | 1.6436 |
| (0.476, 0.048, 0.179) | −0.3216 | −0.3217 | 1.6437 | 1.6437 |
| (0.398, 0.088, 0.307) | −0.3272 | −0.3281 | 1.6440 | 1.6440 |
| (−0.493, −0.018, 0.489) | −0.3235 | −0.3235 | 1.6438 | 1.6438 |
| (0.461, −0.013, −0.472) | −0.3245 | −0.3247 | 1.6437 | 1.6438 |
| (0.476, 0.048, 0.429) | −0.3238 | −0.3238 | 1.6439 | 1.6439 |
| (0.398, 0.088, −0.443) | −0.3282 | −0.3288 | 1.6442 | 1.6442 |
| (−0.493, 0.232, −0.011) | −0.3314 | −0.3315 | 1.6478 | 1.6478 |
| (0.461, 0.237, 0.028) | −0.3302 | −0.3301 | 1.6480 | 1.6480 |
| (0.476, 0.298, −0.071) | −0.3356 | −0.3354 | 1.6501 | 1.6501 |
| (0.398, 0.338, 0.057) | −0.3379 | −0.3381 | 1.6515 | 1.6516 |
| (−0.493, 0.232, 0.239) | −0.3329 | −0.3330 | 1.6479 | 1.6479 |
| (0.461, 0.237, 0.278) | −0.3318 | −0.3314 | 1.6481 | 1.6481 |
| (0.476, 0.298, 0.179) | −0.3362 | −0.3361 | 1.6501 | 1.6502 |
| (0.398, 0.338, 0.307) | −0.3389 | −0.3389 | 1.6516 | 1.6517 |

Over all the bands, weighted by how near each level is to its edge, the root mean square miss is 1.7 meV. The series doesn't overshoot the calculated edges.

### Valleys and band edges

A valley is a minimum of a band's distance from the gap. Minima with a barrier of under 15 meV between them count as one valley, which is placed at a point of symmetry if it holds one, and its depth is that of its lowest point. These lie within 0.3 eV of their edge. Copies are those that symmetry makes, less any that are joined in that way, and more copies or bands hold more carriers at the same energy. Each band here holds one electron to a cell, since the two spins are counted apart.

| Carriers | k | Depth (eV) | Copies | Bands |
| --- | --- | --- | --- | --- |
| holes | (0.5, 0, 0) | 0.000 | 1 | 1 |
| holes | (0.5, 0, 0.5) | 0.050 | 1 | 1 |
| holes | (0.5, 0, 0) | 0.078 | 1 | 1 |
| holes | (0, 0, 0.5) | 0.084 | 1 | 1 |
| holes | (0, 0, 0) | 0.101 | 1 | 1 |
| holes | (0.5, 0, 0) | 0.118 | 1 | 1 |
| holes | (0, 0, 0.5) | 0.120 | 1 | 1 |
| holes | (0, 0, 0.5) | 0.141 | 1 | 2 |
| holes | (0, 0, 0) | 0.163 | 1 | 1 |
| holes | (0.5, 0, 0) | 0.183 | 1 | 1 |
| electrons | (0, 0, 0.5) | 0.000 | 1 | 1 |
| electrons | (0, 0.5, 0.5) | 0.034 | 1 | 1 |
| electrons | (0.5, 0.5, 0) | 0.112 | 1 | 1 |
| electrons | (0.5, 0.5, 0) | 0.132 | 1 | 1 |

The highest valence band is 0.05 eV wide among the calculated points, and the lowest conduction band 0.01 eV.

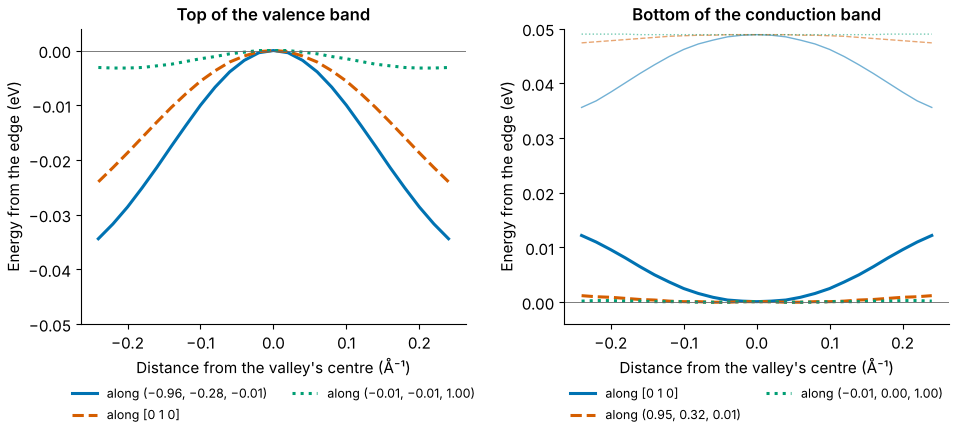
The interpolated bands of Ca2GaBr3O10 (S14) near each edge, in r²SCAN, along the three principal axes of that side's conductivity. Thick lines are the band at the edge, and thin ones any of the next three that come into view. The two panels have their own scales.

The band at the holes' edge, in eV from that edge, through k = (0.5, 0, 0):

| Distance (Å⁻¹) | Along (−0.96, −0.28, −0.01) | Along [0 1 0] | Along (−0.01, −0.01, 1.00) |
| --- | --- | --- | --- |
| −0.24 | −0.0344 | −0.0240 | −0.0031 |
| −0.22 | −0.0317 | −0.0214 | −0.0032 |
| −0.20 | −0.0286 | −0.0187 | −0.0032 |
| −0.18 | −0.0251 | −0.0159 | −0.0031 |
| −0.16 | −0.0214 | −0.0131 | −0.0028 |
| −0.14 | −0.0175 | −0.0104 | −0.0025 |
| −0.12 | −0.0137 | −0.0079 | −0.0020 |
| −0.10 | −0.0100 | −0.0056 | −0.0015 |
| −0.08 | −0.0067 | −0.0037 | −0.0011 |
| −0.06 | −0.0039 | −0.0021 | −0.0006 |
| −0.04 | −0.0018 | −0.0010 | −0.0003 |
| −0.02 | −0.0004 | −0.0002 | 0.0000 |
| 0.00 | 0.0000 | 0.0000 | 0.0000 |
| 0.02 | −0.0004 | −0.0002 | 0.0000 |
| 0.04 | −0.0018 | −0.0010 | −0.0003 |
| 0.06 | −0.0039 | −0.0021 | −0.0006 |
| 0.08 | −0.0067 | −0.0037 | −0.0011 |
| 0.10 | −0.0100 | −0.0056 | −0.0015 |
| 0.12 | −0.0137 | −0.0079 | −0.0020 |
| 0.14 | −0.0175 | −0.0104 | −0.0025 |
| 0.16 | −0.0214 | −0.0131 | −0.0028 |
| 0.18 | −0.0251 | −0.0159 | −0.0031 |
| 0.20 | −0.0286 | −0.0187 | −0.0032 |
| 0.22 | −0.0317 | −0.0214 | −0.0032 |
| 0.24 | −0.0344 | −0.0240 | −0.0031 |

Its rise is its mean move away from the gap at ±0.04 Å⁻¹, and a parabola has m/mₑ = 3.81 eV Å² × k² over that rise. These masses are the fitted series' at this one point, and the next section's average over all the warm carriers. A rise that is smaller than the fit's miss of 1.7 meV gives only a rough one.

| Along | Rise (meV) | Mass (mₑ) |
| --- | --- | --- |
| (−0.96, −0.28, −0.01) | 1.80 | 3.4 |
| [0 1 0] | 1.00 | 6.1 |
| (−0.01, −0.01, 1.00) | 0.30 | 20 |

The band at the electrons' edge, in eV from that edge, through k = (0, 0, 0.5):

| Distance (Å⁻¹) | Along [0 1 0] | Along (0.95, 0.32, 0.01) | Along (−0.01, 0.00, 1.00) |
| --- | --- | --- | --- |
| −0.24 | 0.0122 | 0.0012 | 0.0002 |
| −0.22 | 0.0110 | 0.0010 | 0.0003 |
| −0.20 | 0.0096 | 0.0009 | 0.0003 |
| −0.18 | 0.0081 | 0.0007 | 0.0002 |
| −0.16 | 0.0065 | 0.0005 | 0.0002 |
| −0.14 | 0.0050 | 0.0004 | 0.0001 |
| −0.12 | 0.0037 | 0.0002 | 0.0001 |
| −0.10 | 0.0025 | 0.0001 | 0.0001 |
| −0.08 | 0.0016 | 0.0001 | 0.0000 |
| −0.06 | 0.0009 | 0.0000 | 0.0000 |
| −0.04 | 0.0004 | 0.0000 | 0.0000 |
| −0.02 | 0.0002 | 0.0001 | 0.0001 |
| 0.00 | 0.0001 | 0.0001 | 0.0001 |
| 0.02 | 0.0002 | 0.0001 | 0.0001 |
| 0.04 | 0.0004 | 0.0000 | 0.0000 |
| 0.06 | 0.0009 | 0.0000 | 0.0000 |
| 0.08 | 0.0016 | 0.0001 | 0.0000 |
| 0.10 | 0.0025 | 0.0001 | 0.0001 |
| 0.12 | 0.0037 | 0.0002 | 0.0001 |
| 0.14 | 0.0050 | 0.0004 | 0.0001 |
| 0.16 | 0.0065 | 0.0005 | 0.0002 |
| 0.18 | 0.0081 | 0.0007 | 0.0002 |
| 0.20 | 0.0096 | 0.0009 | 0.0003 |
| 0.22 | 0.0110 | 0.0010 | 0.0003 |
| 0.24 | 0.0122 | 0.0012 | 0.0002 |

Its rises and masses are found in the same way. A rise that is smaller than the fit's miss gives only a rough mass.

| Along | Rise (meV) | Mass (mₑ) |
| --- | --- | --- |
| [0 1 0] | 0.30 | 20 |
| (0.95, 0.32, 0.01) | −0.10 | flat |
| (−0.01, 0.00, 1.00) | −0.10 | flat |

### Effective masses

The mass that counts for conduction averages over every valley and band that the carriers occupy. With one time τ between collisions, σ = ne²τ/m, so the calculated σ/τ and n give the tensor 1/m without any knowledge of τ.

For holes at 300 K, BoltzTraP2 returned these densities and conductivities, with σ/τ in 10¹⁶ S/(m s):

| Fermi level into the band (eV) | Holes per cm³ | xx | xy | xz | yy | yz | zz |
| --- | --- | --- | --- | --- | --- | --- | --- |
| −0.270 | 1.15×10¹⁶ | 0.0013 | 0.0002 | 0.0000 | 0.0007 | 0.0000 | 0.0001 |
| −0.250 | 2.50×10¹⁶ | 0.0028 | 0.0004 | 0.0000 | 0.0016 | 0.0000 | 0.0001 |
| −0.230 | 5.42×10¹⁶ | 0.0061 | 0.0009 | 0.0001 | 0.0034 | 0.0001 | 0.0003 |
| −0.210 | 1.18×10¹⁷ | 0.0132 | 0.0019 | 0.0001 | 0.0074 | 0.0001 | 0.0006 |
| −0.190 | 2.55×10¹⁷ | 0.0287 | 0.0040 | 0.0002 | 0.0161 | 0.0002 | 0.0014 |
| −0.170 | 5.52×10¹⁷ | 0.0622 | 0.0087 | 0.0005 | 0.0349 | 0.0005 | 0.0030 |
| −0.150 | 1.20×10¹⁸ | 0.1346 | 0.0188 | 0.0011 | 0.0756 | 0.0011 | 0.0064 |
| −0.130 | 2.59×10¹⁸ | 0.2909 | 0.0407 | 0.0024 | 0.1635 | 0.0025 | 0.0139 |
| −0.110 | 5.60×10¹⁸ | 0.6267 | 0.0875 | 0.0052 | 0.3524 | 0.0053 | 0.0299 |
| −0.090 | 1.21×10¹⁹ | 1.3406 | 0.1868 | 0.0112 | 0.7543 | 0.0114 | 0.0643 |
| −0.070 | 2.59×10¹⁹ | 2.8256 | 0.3920 | 0.0240 | 1.5923 | 0.0245 | 0.1369 |
| −0.050 | 5.48×10¹⁹ | 5.7779 | 0.7939 | 0.0509 | 3.2670 | 0.0515 | 0.2857 |

Between those rows, the 1.0×10¹⁷ holes per cm³ of a net doping of 10¹⁷ have this σ/τ, in the same unit:

```
    0.011270     0.001577     0.000093
    0.001577     0.006334     0.000095
    0.000093     0.000095     0.000536
```

Dividing by ne²/mₑ = 0.2818, also in that unit, gives 1/m in 1/mₑ:

```
    0.03999     0.00560     0.00033
    0.00560     0.02248     0.00034
    0.00033     0.00034     0.00190
```

Its principal masses are 24 along (0.96, 0.28, 0.01), over 30 along [0 1 0] and over 30 along (−0.01, −0.01, 1.00). The conductivity mass of grains side by side is their harmonic mean, 46.6 mₑ, which says only that the band is flat and its carriers are localised. The Fermi level lies 0.214 eV from the edge, inside the gap, where one parabolic band of free electrons would hold 6.33×10¹⁵ per cm³. The density-of-states mass is therefore (1.00×10¹⁷/6.33×10¹⁵)^(2/3) = 6.29 mₑ.

With four different tenths of the k-points left out of the fit, though never the two at the edges, the conductivity mass is 46.96, 46.89, 47.75 and 46.93. Its largest change, 1.1 mₑ, is taken as the error from the sampling.

For electrons at 300 K, BoltzTraP2 returned these densities and conductivities, with σ/τ in 10¹⁶ S/(m s):

| Fermi level into the band (eV) | Electrons per cm³ | xx | xy | xz | yy | yz | zz |
| --- | --- | --- | --- | --- | --- | --- | --- |
| −0.282 | 1.43×10¹⁶ | 0.0001 | −0.0001 | 0.0000 | 0.0004 | 0.0000 | 0.0000 |
| −0.262 | 3.09×10¹⁶ | 0.0001 | −0.0003 | 0.0000 | 0.0009 | 0.0000 | 0.0000 |
| −0.242 | 6.71×10¹⁶ | 0.0003 | −0.0007 | 0.0000 | 0.0020 | 0.0000 | 0.0000 |
| −0.222 | 1.45×10¹⁷ | 0.0006 | −0.0015 | 0.0000 | 0.0044 | 0.0000 | 0.0000 |
| −0.202 | 3.15×10¹⁷ | 0.0012 | −0.0032 | 0.0000 | 0.0096 | 0.0000 | 0.0000 |
| −0.182 | 6.83×10¹⁷ | 0.0027 | −0.0070 | 0.0000 | 0.0208 | 0.0000 | 0.0000 |
| −0.162 | 1.48×10¹⁸ | 0.0058 | −0.0152 | 0.0000 | 0.0450 | 0.0000 | 0.0000 |
| −0.142 | 3.20×10¹⁸ | 0.0126 | −0.0329 | 0.0000 | 0.0973 | 0.0000 | 0.0001 |
| −0.122 | 6.92×10¹⁸ | 0.0272 | −0.0709 | 0.0000 | 0.2096 | 0.0000 | 0.0002 |
| −0.102 | 1.49×10¹⁹ | 0.0582 | −0.1516 | 0.0001 | 0.4484 | −0.0001 | 0.0004 |
| −0.082 | 3.18×10¹⁹ | 0.1226 | −0.3193 | 0.0002 | 0.9451 | −0.0001 | 0.0009 |
| −0.062 | 6.68×10¹⁹ | 0.2504 | −0.6518 | 0.0004 | 1.9312 | −0.0003 | 0.0017 |

Between those rows, the 1.0×10¹⁷ electrons per cm³ of a net doping of 10¹⁷ have this σ/τ, in the same unit:

```
    0.000395    -0.001030     0.000001
   -0.001030     0.003047     0.000000
    0.000001     0.000000     0.000003
```

Dividing by ne²/mₑ = 0.2818, also in that unit, gives 1/m in 1/mₑ:

```
    0.00140    -0.00366     0.00000
   -0.00366     0.01081     0.00000
    0.00000     0.00000     0.00001
```

Its principal masses are over 30 along [0 1 0], over 30 along (0.95, 0.32, 0.01) and over 30 along (−0.01, 0.00, 1.00). The conductivity mass of grains side by side is their harmonic mean, 245 mₑ, which says only that the band is flat and its carriers are localised. The Fermi level lies 0.231 eV from the edge, inside the gap, where one parabolic band of free electrons would hold 3.25×10¹⁵ per cm³. The density-of-states mass is therefore (1.00×10¹⁷/3.25×10¹⁵)^(2/3) = 9.83 mₑ.

With four different tenths of the k-points left out of the fit, though never the two at the edges, the conductivity mass is 245.2, 246.9, 244.7 and 241.6. Its largest change, 3.7 mₑ, is taken as the error from the sampling. BoltzTraP2's four fits and sums, for both carriers, took 24 s on 4 CPUs (AMD EPYC).

Hotter carriers reach further from the edge, where a band is no longer a parabola and other valleys begin:

| Carriers | T (K) | Lightest | Middle | Heaviest | Conductivity mass | Density-of-states mass |
| --- | --- | --- | --- | --- | --- | --- |
| holes | 300 | 24.0 | over 30 | over 30 | over 30 | 6.29 |
| holes | 600 | over 30 | over 30 | over 30 | over 30 | 6.81 |
| holes | 900 | over 30 | over 30 | over 30 | over 30 | 7.02 |
| electrons | 300 | over 30 | over 30 | over 30 | over 30 | 9.83 |
| electrons | 600 | over 30 | over 30 | over 30 | over 30 | 6.45 |
| electrons | 900 | over 30 | over 30 | over 30 | over 30 | 5.02 |

### The undoped crystal

A band holds carriers as N = 2(m kT/2πħ²)^(3/2) levels at its edge would, with m the density-of-states mass above. Heat then excites nᵢ = √(N_c N_v) exp(−E_g/2kT) of each kind. The gap is 1.962 eV, as these bands have it, with no hybrid's correction, which may make nᵢ too high, and is kept at its value for atoms at rest.

| T (K) | N_c (per cm³) | N_v (per cm³) | E_g/2kT | nᵢ (per cm³) | Fermi level above the valence top (eV) |
| --- | --- | --- | --- | --- | --- |
| 300 | 7.73×10²⁰ | 3.96×10²⁰ | 37.94 | 18400 | 0.972 |
| 600 | 1.16×10²¹ | 1.26×10²¹ | 18.97 | 6.98×10¹² | 0.983 |
| 900 | 1.47×10²¹ | 2.43×10²¹ | 12.65 | 6.06×10¹⁵ | 1.000 |

### Limits

A mass's error bar is its largest change when a tenth of the k-points is left out of the fit. That covers the sampling alone, and not the functional or the model. Spin–orbit coupling is left out of S14, though heavy elements make up much of a band edge in the run that relaxed the cell, so that side's mass is uncertain. Any open shell's filling is the one in which the run settled, and wasn't compared with others. No Boltzmann mobility is given. Moments that heat has disordered would scatter the carriers and change their bands, which this calculation leaves out. Whether the crystal can be doped is a question for its defects.

Further known sources of error: the electrons' incomplete convergence.
